# Simulated properties of Cd5Bi6PbO18F6, polymorph F1-3

The nominal charges in Cd5Bi6PbO18F6 are Cd +2, Bi +5, Pb +2, O -2 and F -1. A structure search gave the polymorphs and their orderings their names. “The learned potential” is the interatomic potential of that search. Our DFT code, like VASP, is a plane-wave DFT code. These logs supplement a report on the compound, whose other calculations supply the inputs that aren't derived here.

F1-3, an ordered state, as partly relaxed in r²SCAN+rVV10 with no U, in fractional coordinates:
P1; a 5.545, b 7.961, c 12.589, α 91.6, β 102.1, γ 91.2
Cd 0.593 0.785 0.791
Cd 0.515 0.774 0.500
Cd 0.974 0.714 0.358
Cd 0.770 0.789 0.080
Cd 0.335 0.938 0.221
Bi 0.148 0.509 0.930
Bi 0.576 0.258 0.788
Bi 0.070 0.532 0.645
Bi 0.031 0.139 0.424
Bi 0.038 0.957 0.660
Bi 0.688 0.216 0.090
Pb 0.119 0.033 0.950
O 0.602 0.335 0.563
O 0.770 0.046 0.739
O 0.886 0.428 0.779
O 0.816 0.217 0.940
O 0.182 0.168 0.602
O 0.238 0.937 0.383
O 0.295 0.981 0.810
O 0.335 0.567 0.803
O 0.247 0.345 0.241
O 0.835 0.950 0.491
O 0.000 0.042 0.112
O 0.431 0.434 0.258
O 0.827 0.731 0.665
O 0.474 0.983 0.063
O 0.927 0.798 0.927
O 0.283 0.775 0.624
O 0.329 0.265 0.951
O 0.555 0.263 0.475
F 0.632 0.750 0.240
F 0.095 0.690 0.196
F 0.254 0.550 0.445
F 0.577 0.552 0.019
F 0.682 0.108 0.281
F 0.767 0.578 0.457
Cd has 5 or 6 O/F at 2.16–2.44 Å; Bi has 3 to 6 O/F at 2.07–2.42 Å; Pb has 6 O at 2.11–2.27 Å; O–O contacts of 1.21 Å.
By those neighbours, the Cd polyhedra share corners and edges with one another and form sheets; the Bi polyhedra share corners and edges with one another and form sheets; no two Pb share an anion. All the bonds between cations and anions together form isolated groups and a three-dimensional network.

A calculation below may use another cell or other axes, or relax the structure again.

## Magnetism of Cd5Bi6PbO18F6, polymorph F1-3

These runs are our DFT code's, and start from VASP's structure. Unless another functional is named they are based on r²SCAN, with a Hubbard U where the polymorph has one.

These runs look for the magnetic ground state. They fix a Hubbard U, try several fillings of the open shells, and go on to compare spin orders where there are any to compare.

Starting structure, polymorph F1-3, from a relaxation in r²SCAN+rVV10 that didn't meet its tolerances
atoms  volume (Å³ an atom)
36     15.080

The state that goes on, after relaxation of the cell and atoms in r²SCAN+D4, polymorph F1-3
state    atoms  volume (Å³ an atom)  space group  E (eV)        gap (eV)  moments (μB)
start 1  36     15.215               P1           -142809.1887  1.056     O |m| 0.00 to 0.60

The primitive cell to which the supercells and wavevectors below refer, and its spins, polymorph F1-3
a =   5.5472   0.0139   0.0028  (Å; length 5.547)
b =  -0.2105   7.9954  -0.0457  (Å; length 7.998)
c =  -2.6685  -0.2921  12.3490  (Å; length 12.637)
element  fractional position   moment (μB)
O        0.6035 0.3350 0.5614  +0.55
O        0.2437 0.3487 0.2431  +0.53

Collinear spin orders in r²SCAN, polymorph F1-3, with each oxygen molecule as one spin at its centre: the lowest 14 of 19, each against parallel spins in its own supercell (rows of the matrix on the primitive cell)
supercell    spins  above parallel (meV a primitive cell)  gap (eV)
101/010/002  uudd   -2.581                                 1.17
101/011/002  uudd   -2.564                                 1.17
200/010/001  uudd   -2.559                                 1.17
110/020/001  uudd   -2.539                                 1.17
200/010/001  uddu   -2.199                                 1.18
110/020/001  uddu   -2.180                                 1.18
101/010/002  uddu   -2.175                                 1.18
101/011/002  uddu   -2.155                                 1.18
100/010/001  ud     -1.183                                 1.06
100/020/001  uddu   -1.175                                 1.06
100/010/002  uddu   -1.165                                 1.06
100/011/002  uddu   -1.158                                 1.06
101/010/002  uuud   -0.646                                 1.05
101/011/002  uuud   -0.645                                 1.05

The order that is called the lowest from here on, polymorph F1-3
uudd in 101/010/002

Our DFT code, HSE06, polymorph F1-3, the lowest order, run in supercell 101/010/002
Crystal: 72 atoms, lattice volume = 1095.453 Å³
Magnetization: 0.0000 μB (354.0000 up, 354.0000 down)
Absolute magnetization: 8.2838 μB (∫|ρ↑−ρ↓|, with the PAW one-centre terms)
E sigma→0 (E₀):  -285283.020391 eV

Our DFT code, HSE06, polymorph F1-3, a rival (uddu in 101/010/002), run in supercell 101/010/002
Crystal: 72 atoms, lattice volume = 1095.453 Å³
Magnetization: 0.0000 μB (354.0000 up, 354.0000 down)
Absolute magnetization: 8.2713 μB (∫|ρ↑−ρ↓|, with the PAW one-centre terms)
E sigma→0 (E₀):  -285283.019287 eV

Classical Monte Carlo on the fitted couplings, without anisotropy, polymorph F1-3. Those that aren't determined keep the damped fit's own values. The order parameter m is the root of the spins' share in their strongest wavevector, and the other columns are the largest cell's. χ is from the net moment's mean square with nothing subtracted, so in a cell with a net moment it grows with the cell
T (K)  m, 384 spins  m, 1152 spins  m, 3456 spins  C (k_B a spin)  χ (μB/T a spin)  net moment / saturation  wavevector
0.109  0.767         0.810          0.862          0.99            0.0185           0.001                    0.5 0.5 0.5
0.145  0.767         0.813          0.831          1.15            0.0224           0.002                    0.5 0.5 0.5
0.192  0.629         0.715          0.711          1.06            0.0192           0.002                    0.5 0.5 0.5
0.255  0.467         0.629          0.532          1.04            0.0209           0.002                    0.5 0.5 0.5
0.339  0.430         0.352          0.403          1.02            0.0196           0.002                    0.5 0.5 0.5
0.449  0.400         0.347          0.278          0.92            0.02             0.003                    0.5 0.417 0.5

Peaks in that Monte Carlo, polymorph F1-3
spins  peak of m's variance (K)  maximum of smoothed C (K)  its height (k_B a spin)
384    0.23                      1.5                        1.19
1152   0.24                      1.39                       1.20
3456   0.23                      1.72                       1.28
peak of m's variance for 8 sets of couplings drawn from the fit's errors, each cooled through half as many temperatures, 384 spins (K): 0.77, 0.98, 2.37, 0.76, 1.82, 0.13, 0.69, 1.5
their standard deviation (K): 0.72
m at the lowest temperature (0.109 K), from the smallest cell to the largest: 0.767, 0.810, 0.862
the largest cell's strongest wavevector at the 11 temperatures below the peak: 0.5 0.5 0.5 at 11
its highest m there: 0.868

The lowest order after its own relaxation in r²SCAN+D4, polymorph F1-3. A supercell has its own k-mesh, so this energy doesn't compare with the primitive cell's
state         atoms  volume (Å³ an atom)  space group  E (eV)         gap (eV)  moments (μB)
lowest order  72     15.215               P1           -285618.38269  1.167     O |m| 0.00 to 0.60



Our DFT code, the lowest of the runs with spin–orbit coupling, polymorph F1-3. Fully relativistic potentials give this energy a zero of its own
Magnetization: |M| = 0.0000 μB,  M = (-0.0000, -0.0000, -0.0000) μB
E sigma→0 (E₀):  -285053.123334 eV

Our DFT code, high-frequency dielectric response in HSE06, polymorph F1-3
The run left the spins that it started with, so it sets no share of exact exchange, and the final method is HSE06+D4.

On the structure relaxed in HSE06+D4, polymorph F1-3 (72 atoms, P1, 15.214 Å³ an atom). The gaps are between the points of a coarse k-mesh, and so are upper limits
method and order          E (eV)         gap (eV)  net moment (μB)  moments (μB)
HSE06+D4, lowest order    -285298.13443  2.23      2.0              O |m| 0.00 to 0.58
HSE06+D4, parallel spins  -285298.5513   2.386     8.0              O |m| 0.00 to 0.58
runs in which some moments turned over or changed size, to under a third, and which so ended in another state than they started in: the first row
runs in which an O₂ molecule lost its spin, a fault of convergence that leaves the energy too high and can make the gap far too small: the first row

The lowest order's own cell after that relaxation, and its moments over 0.3 μB, polymorph F1-3
a =  -0.2270   8.0168  -0.0127  (Å; length 8.020)
b = -11.0305  -0.0032  -0.0040  (Å; length 11.031)
c =   2.8609  -0.2343  12.3884  (Å; length 12.717)
element  fractional position   moment (μB)
O        0.3369 0.4769 0.5581  +0.54
O        0.3549 0.5061 0.2437  +0.52
O        0.4305 0.4125 0.2462  +0.58
O        0.2746 0.4585 0.4705  +0.54
O        0.3368 0.9769 0.5581  -0.54
O        0.3550 0.0061 0.2437  -0.52
O        0.4306 0.9124 0.2462  -0.58
O        0.2746 0.9585 0.4705  -0.54

Our DFT code, HSE06+D4, polymorph F1-3: the lowest order once more, with slower mixing and whole bands filled, since none of the final hybrid runs ended in it. It is on the structure that r²SCAN+D4 relaxed, at 500 eV and on a 2×1×1 k-mesh
Crystal: 72 atoms, lattice volume = 1095.453 Å³
Magnetization: 0.0000 μB (354.0000 up, 354.0000 down)
Absolute magnetization: 8.2838 μB (∫|ρ↑−ρ↓|, with the PAW one-centre terms)
E sigma→0 (E₀):  -285298.299163 eV
gap on that mesh (eV): 2.323
element  moment in r²SCAN (μB)  in HSE06 (μB)
O        +0.55                  +0.55
O        +0.53                  +0.53
O        +0.59                  +0.59
O        +0.55                  +0.55
O        -0.55                  -0.55
O        -0.53                  -0.53
O        -0.59                  -0.59
O        -0.55                  -0.55
this energy is below that of the earlier row "HSE06+D4, lowest order", so that run had converged to an excited state, and isn't the hybrid's ground state

### Limits

An order is the lowest only among the collinear ones that were tried, and on the one state of the open shells that they started from. Any temperature is for classical spins with fitted couplings. For an open f shell that isn't half filled, those leave out the shell's large anisotropy, and the temperature is no prediction.

## Charges and bonding of Cd5Bi6PbO18F6 in polymorph F1-3

It is one ordered structure, in space group P1.

Bader's analysis divides space at the surfaces across which the electron density has no gradient, so that each nucleus has a basin. The basins were found in the density of all electrons, rebuilt from the projector-augmented waves, with the weights of Yu and Trinkle in critic2. The smooth valence density was then added up in them, since a grid can't resolve the cusps at the nuclei.

The cell has 36 atoms, and these vectors in Å, which fix the axes x, y and z and all fractional coordinates: a₁ = (5.5447, 0.0204, 0.0078); a₂ = (-0.2009, 7.9577, -0.0657); a₃ = (-2.6563, -0.3248, 12.3015). The density is that of r²SCAN+rVV10 in VASP at 600 eV, on a 3×2×2 mesh of k-points, and is tabulated on a grid of 80×120×180 points. No Hubbard U is added. The spins are in the lowest collinear order that was found for a cell of 36 atoms, with opposed sublattices.

```
       N       E                     dE             d eps       ncg     rms          rms(c)
DAV:   1     0.737606165293E+04    0.73761E+04   -0.16145E+05  7944   0.286E+03
DAV:   2     0.143148702375E+04   -0.59446E+04   -0.56508E+04  7384   0.113E+03
DAV:   3    -0.357076218012E+03   -0.17886E+04   -0.16778E+04  8784   0.621E+02
DAV:   4    -0.764448727636E+03   -0.40737E+03   -0.38990E+03 11328   0.327E+02
DAV:   5    -0.797761115135E+03   -0.33312E+02   -0.32410E+02 11664   0.112E+02
DAV:   6    -0.799523116006E+03   -0.17620E+01   -0.17358E+01 11688   0.228E+01    0.480E+01
DAV:   7    -0.678535308516E+03    0.12099E+03   -0.26339E+01  9232   0.700E+01    0.406E+01
DAV:   8    -0.671757312954E+03    0.67780E+01   -0.80382E+01 12208   0.527E+01    0.318E+01
DAV:   9    -0.672337906703E+03   -0.58059E+00   -0.11380E+01  9640   0.218E+01    0.225E+01
DAV:  10    -0.673862486085E+03   -0.15246E+01   -0.50488E+00 11152   0.176E+01    0.132E+01
DAV:  11    -0.672718831677E+03    0.11437E+01   -0.24857E+00 10960   0.150E+01    0.356E+00
DAV:  12    -0.672651713837E+03    0.67118E-01   -0.13372E+00 11816   0.668E+00    0.109E+00
DAV:  13    -0.672651700783E+03    0.13054E-04   -0.10235E-01 10712   0.182E+00    0.846E-01
DAV:  14    -0.672651408496E+03    0.29229E-03   -0.11983E-02 10808   0.773E-01    0.283E-01
DAV:  15    -0.672653381869E+03   -0.19734E-02   -0.49155E-03 11232   0.401E-01    0.166E-01
DAV:  16    -0.672653508857E+03   -0.12699E-03   -0.16496E-03 10848   0.321E-01    0.108E-01
DAV:  17    -0.672653632823E+03   -0.12397E-03   -0.37864E-04 10152   0.139E-01    0.413E-02
DAV:  18    -0.672653634853E+03   -0.20299E-05   -0.12152E-04  9168   0.860E-02    0.287E-02
DAV:  19    -0.672653626079E+03    0.87732E-05   -0.43417E-05  5952   0.827E-02
   1 F= -.67265363E+03 E0= -.67265363E+03  d E =-.131981E-21  mag=    -0.0000
```

This is critic2's table, with the atoms in order of atomic number. Volumes are in bohr³, each of 0.14818 Å³. The last column has the valence electrons in each basin, and the columns cp, ncp and mult, which label the sites, aren't used. Nor are Pop and Lap, the sums of the whole density and its Laplacian, which the cusps spoil.

```
* Integrated atomic properties
# Integrable properties 1 to 4
# Id   cp   ncp   Name  Z   mult     Volume            Pop             Lap          electrons
  1    1    1      O    8   --   8.34651845E+01  8.06312738E+00  1.87205875E+01  6.05477808E+00
  2    2    2      O    8   --   9.84859662E+01  9.16072430E+00 -7.82970460E-01  7.19263646E+00
  3    3    3      O    8   --   9.94630613E+01  9.22828761E+00  4.06726638E-01  7.23761189E+00
  4    4    4      O    8   --   8.74368136E+01  9.22495971E+00 -5.36534727E+00  7.19067078E+00
  5    5    5      O    8   --   1.04412746E+02  9.13156005E+00  2.41376265E-01  7.16012584E+00
  6    6    6      O    8   --   9.49890742E+01  9.21838280E+00 -1.25561847E+00  7.19025143E+00
  7    7    7      O    8   --   9.21424436E+01  9.13041338E+00  2.87956973E-01  7.13571349E+00
  8    8    8      O    8   --   9.39749259E+01  9.19811402E+00  4.13971583E-01  7.20519987E+00
  9    9    9      O    8   --   1.02577306E+02  8.03476790E+00 -2.80955710E-01  6.08464486E+00
  10   10   10     O    8   --   9.18516836E+01  9.15681517E+00  2.46810045E-01  7.16256990E+00
  11   11   11     O    8   --   9.16546900E+01  9.32256040E+00 -5.12536783E-01  7.18389556E+00
  12   12   12     O    8   --   9.61282513E+01  7.92709555E+00  2.72695803E-01  5.96081387E+00
  13   13   13     O    8   --   8.52331151E+01  9.15232201E+00  6.49731432E-01  7.15705853E+00
  14   14   14     O    8   --   9.12649191E+01  9.21794397E+00 -2.66899589E-01  7.17725455E+00
  15   15   15     O    8   --   9.80164115E+01  9.16277530E+00  2.13252959E-01  7.14165734E+00
  16   16   16     O    8   --   8.70546325E+01  9.14862580E+00 -6.23634456E-01  7.17295285E+00
  17   17   17     O    8   --   9.01486650E+01  9.17764274E+00  3.25845502E+00  7.18073981E+00
  18   18   18     O    8   --   8.53449601E+01  7.96452000E+00  1.21218959E+00  6.02428566E+00
  19   19   19     F    9   --   9.54169398E+01  9.73961561E+00 -7.72441224E-02  7.75651634E+00
  20   20   20     F    9   --   1.03911513E+02  9.73572061E+00  1.21173737E-01  7.77018594E+00
  21   21   21     F    9   --   9.75990770E+01  9.84208473E+00 -1.55283436E-01  7.77189816E+00
  22   22   22     F    9   --   1.06768205E+02  9.75664451E+00 -7.60209044E-02  7.79225523E+00
  23   23   23     F    9   --   9.74256187E+01  9.73497839E+00  4.33213504E-01  7.79169742E+00
  24   24   24     F    9   --   9.25236116E+01  9.69906813E+00 -6.50477079E-02  7.76348562E+00
  25   25   25     Cd   48  --   1.03095225E+02  4.47828843E+01  1.19054025E-01  1.06633657E+01
  26   26   26     Cd   48  --   1.02541311E+02  5.12028479E+01 -2.92035304E-01  1.06142003E+01
  27   27   27     Cd   48  --   1.05195899E+02  4.49318019E+01 -8.87900613E-02  1.05932367E+01
  28   28   28     Cd   48  --   9.99520058E+01  4.46327968E+01  2.03478180E-01  1.06280872E+01
  29   29   29     Cd   48  --   1.00050897E+02  4.50821139E+01  1.75446178E+00  1.06194605E+01
  30   30   30     Pb   82  --   9.69500013E+01  7.76822840E+01  7.92488392E-01  1.39008143E+01
  31   31   31     Bi   83  --   1.48111206E+02  7.73917533E+01 -1.02364680E-01  1.50568896E+01
  32   32   32     Bi   83  --   1.26371454E+02  1.32226021E+02 -1.84446444E+01  1.50301732E+01
  33   33   33     Bi   83  --   1.30222177E+02  7.75491926E+01 -2.87228736E-01  1.50432367E+01
  34   34   34     Bi   83  --   1.47311504E+02  7.40705396E+01 -1.22386039E+00  1.50761617E+01
  35   35   35     Bi   83  --   8.87529702E+01  9.52744789E+01 -1.93967478E-01  1.44574721E+01
  36   36   36     Bi   83  --   1.47699496E+02  8.60766316E+01  7.46826507E-01  1.50580088E+01
------------------------------------------------------------------------------------------------
  Sum                            3.66354396E+03  1.07003210E+03  9.20097332E-12  3.28000006E+02
```

critic2 took 4.7 s, reading the grids included, with 16 threads (AMD EPYC).

The basins hold 328.000 of the cell's 328 valence electrons, and fill 542.88 of its 542.88 Å³. An atom's charge is the valence count that the calculation gives it, less the electrons N in its basin. Its radius is that of a sphere of the basin's volume.

The moments are sums of VASP's spin density in soft-edged spheres round the atoms, as large as can be without overlapping (radii O 0.55 Å). They miss the spin between the spheres, so they can lie below VASP's projected moments.

| Site | Atoms | Fractional position | Valence | N | Charge (e) | Volume (Å³) | Radius (Å) | Moment in a sphere (μB) |
| --- | --- | --- | --- | --- | --- | --- | --- | --- |
| Cd1 | 1 | 0.593 0.785 0.791 | 12 | 10.663 | +1.337 | 15.28 | 1.54 | 0.00 |
| Cd2 | 1 | 0.515 0.774 0.500 | 12 | 10.614 | +1.386 | 15.20 | 1.54 | 0.00 |
| Cd3 | 1 | 0.974 0.714 0.358 | 12 | 10.593 | +1.407 | 15.59 | 1.55 | 0.00 |
| Cd4 | 1 | 0.770 0.789 0.080 | 12 | 10.628 | +1.372 | 14.81 | 1.52 | 0.00 |
| Cd5 | 1 | 0.335 0.938 0.221 | 12 | 10.620 | +1.380 | 14.83 | 1.52 | 0.00 |
| Bi1 | 1 | 0.148 0.509 0.930 | 17 | 15.057 | +1.943 | 21.95 | 1.74 | 0.00 |
| Bi2 | 1 | 0.576 0.258 0.788 | 17 | 15.030 | +1.970 | 18.73 | 1.65 | 0.00 |
| Bi3 | 1 | 0.070 0.532 0.645 | 17 | 15.043 | +1.957 | 19.30 | 1.66 | 0.00 |
| Bi4 | 1 | 0.031 0.139 0.424 | 17 | 15.076 | +1.924 | 21.83 | 1.73 | 0.00 |
| Bi5 | 1 | 0.038 0.957 0.660 | 17 | 14.457 | +2.543 | 13.15 | 1.46 | 0.00 |
| Bi6 | 1 | 0.688 0.216 0.090 | 17 | 15.058 | +1.942 | 21.89 | 1.74 | 0.00 |
| Pb | 1 | 0.119 0.033 0.950 | 16 | 13.901 | +2.099 | 14.37 | 1.51 | 0.00 |
| O1 | 1 | 0.602 0.335 0.563 | 6 | 6.055 | -0.055 | 12.37 | 1.43 | +0.56 |
| O2 | 1 | 0.770 0.046 0.739 | 6 | 7.193 | -1.193 | 14.59 | 1.52 | 0.00 |
| O3 | 1 | 0.886 0.428 0.779 | 6 | 7.238 | -1.238 | 14.74 | 1.52 | 0.00 |
| O4 | 1 | 0.816 0.217 0.940 | 6 | 7.191 | -1.191 | 12.96 | 1.46 | 0.00 |
| O5 | 1 | 0.182 0.168 0.602 | 6 | 7.160 | -1.160 | 15.47 | 1.55 | 0.00 |
| O6 | 1 | 0.238 0.937 0.383 | 6 | 7.190 | -1.190 | 14.08 | 1.50 | +0.01 |
| O7 | 1 | 0.295 0.981 0.810 | 6 | 7.136 | -1.136 | 13.65 | 1.48 | 0.00 |
| O8 | 1 | 0.335 0.567 0.803 | 6 | 7.205 | -1.205 | 13.93 | 1.49 | 0.00 |
| O9 | 1 | 0.247 0.345 0.241 | 6 | 6.085 | -0.085 | 15.20 | 1.54 | -0.54 |
| O10 | 1 | 0.835 0.950 0.491 | 6 | 7.163 | -1.163 | 13.61 | 1.48 | +0.01 |
| O11 | 1 | 0.000 0.042 0.112 | 6 | 7.184 | -1.184 | 13.58 | 1.48 | 0.00 |
| O12 | 1 | 0.431 0.434 0.258 | 6 | 5.961 | +0.039 | 14.24 | 1.50 | -0.61 |
| O13 | 1 | 0.827 0.731 0.665 | 6 | 7.157 | -1.157 | 12.63 | 1.44 | 0.00 |
| O14 | 1 | 0.474 0.983 0.063 | 6 | 7.177 | -1.177 | 13.52 | 1.48 | 0.00 |
| O15 | 1 | 0.927 0.798 0.927 | 6 | 7.142 | -1.142 | 14.52 | 1.51 | 0.00 |
| O16 | 1 | 0.283 0.775 0.624 | 6 | 7.173 | -1.173 | 12.90 | 1.45 | 0.00 |
| O17 | 1 | 0.329 0.265 0.951 | 6 | 7.181 | -1.181 | 13.36 | 1.47 | 0.00 |
| O18 | 1 | 0.555 0.263 0.475 | 6 | 6.024 | -0.024 | 12.65 | 1.45 | +0.56 |
| F1 | 1 | 0.632 0.750 0.240 | 7 | 7.756 | -0.756 | 14.14 | 1.50 | 0.00 |
| F2 | 1 | 0.095 0.690 0.196 | 7 | 7.770 | -0.770 | 15.40 | 1.54 | 0.00 |
| F3 | 1 | 0.254 0.550 0.445 | 7 | 7.772 | -0.772 | 14.46 | 1.51 | 0.00 |
| F4 | 1 | 0.577 0.552 0.019 | 7 | 7.792 | -0.792 | 15.82 | 1.56 | 0.00 |
| F5 | 1 | 0.682 0.108 0.281 | 7 | 7.792 | -0.792 | 14.44 | 1.51 | 0.00 |
| F6 | 1 | 0.767 0.578 0.457 | 7 | 7.763 | -0.763 | 13.71 | 1.48 | 0.00 |

For an error bar the charges were found again in r²SCAN with lighter settings: 500 eV, a 2×2×1 mesh, a grid of 72×96×150 points and no rVV10.

```
* Integrated atomic properties
# Integrable properties 1 to 4
# Id   cp   ncp   Name  Z   mult     Volume            Pop             Lap          electrons
  1    1    1      O    8   --   8.37642655E+01  8.00401335E+00  6.54968470E-01  6.05694796E+00
  2    2    2      O    8   --   9.82596265E+01  9.12589252E+00 -7.46171083E-01  7.19163705E+00
  3    3    3      O    8   --   9.94257781E+01  9.39974723E+00 -3.18244521E-01  7.23902057E+00
  4    4    4      O    8   --   8.75642269E+01  9.28033620E+00  5.46481251E-01  7.19182282E+00
  5    5    5      O    8   --   1.04140909E+02  9.28056646E+00  1.10652109E+00  7.15943676E+00
  6    6    6      O    8   --   9.48388467E+01  9.17853360E+00  5.45625930E+00  7.19074343E+00
  7    7    7      O    8   --   9.22431690E+01  9.08267680E+00  4.12599983E-01  7.13580455E+00
  8    8    8      O    8   --   9.37852718E+01  9.12723824E+00 -9.04751546E-01  7.20551707E+00
  9    9    9      O    8   --   1.02250122E+02  8.12588965E+00 -1.66652555E+00  6.08544713E+00
  10   10   10     O    8   --   9.16256047E+01  9.14534006E+00 -2.66464588E-01  7.16220159E+00
  11   11   11     O    8   --   9.18202869E+01  9.38911851E+00  1.34078670E+00  7.18604184E+00
  12   12   12     O    8   --   9.57765868E+01  7.91634022E+00  1.56055018E-01  5.95906302E+00
  13   13   13     O    8   --   8.51812645E+01  9.14235677E+00  5.87435009E-01  7.15723629E+00
  14   14   14     O    8   --   9.15221708E+01  9.11099064E+00 -3.79981715E+00  7.17922230E+00
  15   15   15     O    8   --   9.74802093E+01  9.11822875E+00 -1.59224607E+00  7.14000742E+00
  16   16   16     O    8   --   8.72410623E+01  9.08332229E+00  9.36276354E-01  7.17521099E+00
  17   17   17     O    8   --   8.99150823E+01  9.10486261E+00  5.65848840E-02  7.18027026E+00
  18   18   18     O    8   --   8.53398791E+01  8.06601557E+00  1.75424184E-01  6.02269890E+00
  19   19   19     F    9   --   9.54412329E+01  9.81852924E+00  3.19186701E+00  7.75730033E+00
  20   20   20     F    9   --   1.03815605E+02  9.72265753E+00 -5.56099810E-01  7.77150739E+00
  21   21   21     F    9   --   9.73364549E+01  9.76512039E+00 -8.25518920E+00  7.77205653E+00
  22   22   22     F    9   --   1.06628126E+02  9.83771581E+00 -5.25215052E-01  7.79383379E+00
  23   23   23     F    9   --   9.74820458E+01  9.86621047E+00  1.86350838E-01  7.79271532E+00
  24   24   24     F    9   --   9.24641653E+01  9.62279738E+00  8.51190821E-01  7.76477704E+00
  25   25   25     Cd   48  --   1.03451986E+02  4.43548590E+01  1.24431055E+00  1.06636142E+01
  26   26   26     Cd   48  --   1.03249975E+02  4.63402492E+01 -4.26788972E+00  1.06153314E+01
  27   27   27     Cd   48  --   1.05206508E+02  4.41000692E+01  6.30627760E-02  1.05903739E+01
  28   28   28     Cd   48  --   9.97240768E+01  4.50126790E+01  7.28635474E-01  1.06253564E+01
  29   29   29     Cd   48  --   1.00402285E+02  5.71775038E+01 -1.10471627E+00  1.06189600E+01
  30   30   30     Pb   82  --   9.72315331E+01  7.29557699E+01 -4.61875711E-01  1.39016178E+01
  31   31   31     Bi   83  --   1.48172422E+02  7.41315891E+01  6.13334449E-01  1.50541698E+01
  32   32   32     Bi   83  --   1.26560563E+02  7.52795222E+01 -7.89808949E-01  1.50302343E+01
  33   33   33     Bi   83  --   1.29947206E+02  9.59862977E+01  7.53648907E+00  1.50410714E+01
  34   34   34     Bi   83  --   1.47045286E+02  7.45264710E+01 -7.73060998E-01  1.50732083E+01
  35   35   35     Bi   83  --   8.88064184E+01  8.67616444E+01  5.17383826E-01  1.44582874E+01
  36   36   36     Bi   83  --   1.48403712E+02  7.40567268E+01 -3.33940840E-01  1.50572603E+01
------------------------------------------------------------------------------------------------
  Sum                            3.66354396E+03  1.00999788E+03 -1.65996661E-11  3.28000005E+02
```

critic2 took 4.2 s, reading the grids included, with 16 threads (AMD EPYC).

Then they were found with those settings in the hybrid HSE06.

```
       N       E                     dE             d eps       ncg     rms          rms(c)
DAV:   1    -0.226667547329E+03   -0.22667E+03   -0.58164E+00  4256   0.223E+01    0.240E+00
DAV:   2    -0.226753863926E+03   -0.86317E-01   -0.84876E-01  4496   0.614E+00    0.247E+00
DAV:   3    -0.226740124682E+03    0.13739E-01   -0.96291E-02  4444   0.289E+00    0.167E+00
DAV:   4    -0.226732595461E+03    0.75292E-02   -0.28586E-02  4068   0.176E+00    0.126E+00
DAV:   5    -0.226729116750E+03    0.34787E-02   -0.67312E-03  2580   0.934E-01    0.921E-01
DAV:   6    -0.226727617137E+03    0.14996E-02   -0.49862E-03  2752   0.562E-01    0.670E-01
DAV:   7    -0.226726965441E+03    0.65170E-03   -0.16428E-03  1896   0.380E-01    0.502E-01
DAV:   8    -0.226726638244E+03    0.32720E-03   -0.94220E-04  1624   0.263E-01    0.381E-01
DAV:   9    -0.226726494084E+03    0.14416E-03   -0.68297E-04  1580   0.228E-01    0.288E-01
DAV:  10    -0.226726442550E+03    0.51533E-04   -0.64530E-04  1556   0.180E-01    0.218E-01
DAV:  11    -0.226726434595E+03    0.79547E-05   -0.50685E-04  1520   0.176E-01    0.165E-01
DAV:  12    -0.226726445207E+03   -0.10611E-04   -0.42990E-04  1472   0.142E-01    0.126E-01
DAV:  13    -0.226726462101E+03   -0.16894E-04   -0.32942E-04  1472   0.137E-01    0.952E-02
DAV:  14    -0.226726479240E+03   -0.17139E-04   -0.25932E-04  1472   0.108E-01
   1 F= -.22672648E+03 E0= -.22672648E+03  d E =-.784771E-67  mag=     0.0000
```

```
* Integrated atomic properties
# Integrable properties 1 to 4
# Id   cp   ncp   Name  Z   mult     Volume            Pop             Lap          electrons
  1    1    1      O    8   --   8.37488035E+01  7.99241996E+00  4.98273109E-01  6.04598265E+00
  2    2    2      O    8   --   9.88470719E+01  9.14374623E+00 -8.40277034E-01  7.20923533E+00
  3    3    3      O    8   --   1.00084811E+02  9.42259853E+00 -3.36269965E-01  7.26195801E+00
  4    4    4      O    8   --   8.82171739E+01  9.30154793E+00  6.16640769E-01  7.21282647E+00
  5    5    5      O    8   --   1.04798365E+02  9.30225356E+00  1.30672339E+00  7.18093200E+00
  6    6    6      O    8   --   9.55863339E+01  9.19866130E+00  5.41909363E+00  7.21090445E+00
  7    7    7      O    8   --   9.30011261E+01  9.10518725E+00  6.21512677E-01  7.15785333E+00
  8    8    8      O    8   --   9.45301875E+01  9.15017263E+00 -1.01881279E+00  7.22843660E+00
  9    9    9      O    8   --   1.02767298E+02  8.12517779E+00 -1.75138674E+00  6.08507083E+00
  10   10   10     O    8   --   9.22335085E+01  9.16640542E+00 -1.93710758E-01  7.18306198E+00
  11   11   11     O    8   --   9.26517555E+01  9.41464867E+00  1.22398535E+00  7.21133335E+00
  12   12   12     O    8   --   9.59801918E+01  7.91094255E+00  1.36085645E-01  5.95389477E+00
  13   13   13     O    8   --   8.56325104E+01  9.15908281E+00  5.53593980E-01  7.17374056E+00
  14   14   14     O    8   --   9.24336038E+01  9.13226385E+00 -3.62896987E+00  7.20029954E+00
  15   15   15     O    8   --   9.84625070E+01  9.14064610E+00 -1.58731976E+00  7.16215068E+00
  16   16   16     O    8   --   8.77786446E+01  9.10133438E+00  1.27774839E+00  7.19286871E+00
  17   17   17     O    8   --   9.06935741E+01  9.13176785E+00  3.79572205E-02  7.20678752E+00
  18   18   18     O    8   --   8.53103469E+01  8.05580619E+00  1.95438232E-01  6.01308060E+00
  19   19   19     F    9   --   9.58872525E+01  9.83011625E+00  3.13422768E+00  7.76860092E+00
  20   20   20     F    9   --   1.04378318E+02  9.73538755E+00 -2.54875081E-02  7.78391914E+00
  21   21   21     F    9   --   9.77406479E+01  9.78060305E+00 -7.90039059E+00  7.78715883E+00
  22   22   22     F    9   --   1.07172111E+02  9.85308820E+00 -5.42897925E-01  7.80902538E+00
  23   23   23     F    9   --   9.79395961E+01  9.88270585E+00  1.92278777E-01  7.80895929E+00
  24   24   24     F    9   --   9.28497469E+01  9.63741619E+00  8.82535094E-01  7.77898951E+00
  25   25   25     Cd   48  --   1.02431606E+02  4.43360164E+01  1.23016554E+00  1.06449287E+01
  26   26   26     Cd   48  --   1.02221818E+02  4.63212047E+01 -4.66601364E+00  1.05964483E+01
  27   27   27     Cd   48  --   1.03948730E+02  4.40768464E+01 -3.75768568E-01  1.05673222E+01
  28   28   28     Cd   48  --   9.86258596E+01  4.49925387E+01  7.46738332E-01  1.06052701E+01
  29   29   29     Cd   48  --   9.93375591E+01  5.71581760E+01 -1.01366785E+00  1.05996903E+01
  30   30   30     Pb   82  --   9.50351426E+01  7.29038741E+01 -5.29390622E-01  1.38502329E+01
  31   31   31     Bi   83  --   1.47104096E+02  7.40939055E+01  6.26190408E-01  1.50167804E+01
  32   32   32     Bi   83  --   1.25552857E+02  7.52438461E+01 -6.34821867E-01  1.49946803E+01
  33   33   33     Bi   83  --   1.29009378E+02  9.59522008E+01  7.15933114E+00  1.50073989E+01
  34   34   34     Bi   83  --   1.46075124E+02  7.44933795E+01 -7.46452592E-01  1.50403144E+01
  35   35   35     Bi   83  --   8.80503105E+01  8.67299604E+01  3.16149600E-01  1.44268378E+01
  36   36   36     Bi   83  --   1.47425998E+02  7.40223715E+01 -3.83030885E-01  1.50230308E+01
------------------------------------------------------------------------------------------------
  Sum                            3.66354396E+03  1.00999830E+03 -5.16475751E-13  3.28000005E+02
```

The error bar is the root of the sum of the squares of the two changes in each element's mean. It covers the settings and the choice between these two functionals, and not the choice of how to divide space.

| Element | First run (e) | Lighter settings (e) | HSE06 (e) | ± |
| --- | --- | --- | --- | --- |
| Cd | +1.376 | +1.377 | +1.397 | 0.020 |
| Bi | +2.046 | +2.048 | +2.082 | 0.034 |
| Pb | +2.099 | +2.098 | +2.150 | 0.051 |
| O | -0.923 | -0.923 | -0.938 | 0.015 |
| F | -0.774 | -0.775 | -0.789 | 0.014 |

Hirshfeld's rule divides space otherwise. It shares the density at each point among the atoms in proportion to their free, neutral densities, and usually gives smaller charges. Here it was applied to the smooth valence density of the first run.

```
* Integrated atomic properties
# Integrable properties 1 to 4
# Id   cp   ncp   Name  Z   mult     Volume            Pop             Lap          electrons
  1    1    1      O    8   --   7.33290618E+01  7.95307701E+00 -5.32134683E-01  5.94456180E+00
  2    2    2      O    8   --   5.99207471E+01  8.33166139E+00 -2.28201774E+00  6.35612626E+00
  3    3    3      O    8   --   6.02210317E+01  8.37604287E+00 -2.37101024E+00  6.37944166E+00
  4    4    4      O    8   --   5.46874262E+01  8.36898994E+00 -2.42018201E+00  6.32686143E+00
  5    5    5      O    8   --   6.50480040E+01  8.35087368E+00 -2.15479049E+00  6.37346761E+00
  6    6    6      O    8   --   5.86340630E+01  8.39798001E+00 -2.13484310E+00  6.35983225E+00
  7    7    7      O    8   --   5.80600058E+01  8.33319436E+00 -2.23050974E+00  6.33120713E+00
  8    8    8      O    8   --   5.81450632E+01  8.35660147E+00 -2.29610920E+00  6.35627495E+00
  9    9    9      O    8   --   8.72267024E+01  7.94057809E+00 -4.12086232E-01  5.99029779E+00
  10   10   10     O    8   --   5.89902910E+01  8.34754379E+00 -2.20554618E+00  6.34525065E+00
  11   11   11     O    8   --   5.83054828E+01  8.52052682E+00 -2.18227597E+00  6.37392642E+00
  12   12   12     O    8   --   9.14946068E+01  7.91092568E+00 -1.14642192E-01  5.94460882E+00
  13   13   13     O    8   --   5.48445042E+01  8.32559850E+00 -2.27322734E+00  6.32143849E+00
  14   14   14     O    8   --   5.65618219E+01  8.39261417E+00 -2.23536953E+00  6.34291778E+00
  15   15   15     O    8   --   6.02697666E+01  8.38992034E+00 -2.07806737E+00  6.36048856E+00
  16   16   16     O    8   --   5.53604477E+01  8.32226170E+00 -2.26275409E+00  6.33804003E+00
  17   17   17     O    8   --   5.63207666E+01  8.35231255E+00 -2.33834569E+00  6.34925344E+00
  18   18   18     O    8   --   7.81056076E+01  7.88307742E+00 -4.00650725E-01  5.94275480E+00
  19   19   19     F    9   --   6.48652539E+01  9.26354402E+00 -1.89811903E+00  7.27473116E+00
  20   20   20     F    9   --   6.93496849E+01  9.26774858E+00 -1.83325933E+00  7.29739035E+00
  21   21   21     F    9   --   6.81582581E+01  9.40156417E+00 -1.73546564E+00  7.32747557E+00
  22   22   22     F    9   --   6.83024173E+01  9.26858018E+00 -1.96899436E+00  7.30113023E+00
  23   23   23     F    9   --   6.52592432E+01  9.23955219E+00 -2.04808187E+00  7.29342207E+00
  24   24   24     F    9   --   6.48101746E+01  9.23515213E+00 -1.86263454E+00  7.29504755E+00
  25   25   25     Cd   48  --   1.45657310E+02  4.56381832E+01  2.29749687E+00  1.15342248E+01
  26   26   26     Cd   48  --   1.49625496E+02  5.20930725E+01  2.78715962E+00  1.15181833E+01
  27   27   27     Cd   48  --   1.59124336E+02  4.58405372E+01  3.21024543E+00  1.15148431E+01
  28   28   28     Cd   48  --   1.52088210E+02  4.55400346E+01  2.91689556E+00  1.15498521E+01
  29   29   29     Cd   48  --   1.49965283E+02  4.59918779E+01  2.94963427E+00  1.15432544E+01
  30   30   30     Pb   82  --   1.62903742E+02  7.92216677E+01  4.33670909E+00  1.54511944E+01
  31   31   31     Bi   83  --   2.15501177E+02  7.87064589E+01  4.00810552E+00  1.63789395E+01
  32   32   32     Bi   83  --   1.91909409E+02  1.33573580E+02  4.03518623E+00  1.63859410E+01
  33   33   33     Bi   83  --   1.93356021E+02  7.89079964E+01  4.23967834E+00  1.64086070E+01
  34   34   34     Bi   83  --   2.20012710E+02  7.53997235E+01  4.21236784E+00  1.64128502E+01
  35   35   35     Bi   83  --   1.61042614E+02  9.71732491E+01  5.09936247E+00  1.63717662E+01
  36   36   36     Bi   83  --   2.16087224E+02  8.74157930E+01  4.17827604E+00  1.64044033E+01
------------------------------------------------------------------------------------------------
  Sum                            3.66354396E+03  1.07003210E+03  8.06838862E-09  3.28000006E+02
```

critic2 took 7.9 s, reading the grids included, with 16 threads (AMD EPYC).

| Element | Valence | Mean N | Hirshfeld charge (e) | Bader charge (e) |
| --- | --- | --- | --- | --- |
| Cd | 12 | 11.532 | +0.468 | +1.376 |
| Bi | 17 | 16.394 | +0.606 | +2.046 |
| Pb | 16 | 15.451 | +0.549 | +2.099 |
| O | 6 | 6.263 | -0.263 | -0.923 |
| F | 7 | 7.298 | -0.298 | -0.774 |

The nominal charges are oxidation states that were assumed with the composition, and not calculated, so they need not be this structure's. Against them the mean Bader charges are Cd +1.38 for +2 (69%), Bi +2.05 for +5 (41%), Pb +2.10 for +2 (105%), O -0.92 for -2 (46%) and F -0.77 for -1 (77%).

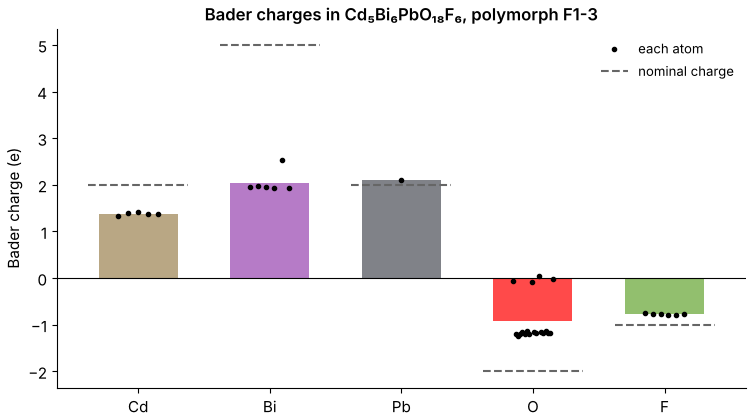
The Bader charge of each atom (dots) and each element's mean (bars), with the assumed nominal charges (dashed).

Neighbours are pairs with no third atom in the sphere that they span, and within 1.2 times either atom's nearest distance, with each distance scaled by the two covalent radii. A contact with under a fifth of the density of the densest one between the same elements is left out, as is one whose line dips twice. Along each pair's straight line the density of all electrons was interpolated, and its least value found. That lies close to the bond critical point of an unbent bond. It is low where closed shells touch, and higher where electrons are shared. Its place divides the distance into two radii.

| Pair | Distance (Å) | In the cell | Least density (e/Å³) | First radius (Å) | Second radius (Å) |
| --- | --- | --- | --- | --- | --- |
| O1–O18 | 1.208 | 1 | 3.732 | 0.60 | 0.60 |
| O12–O9 | 1.209 | 1 | 3.724 | 0.60 | 0.60 |
| Bi5–O5 | 2.066 | 1 | 0.812 | 1.09 | 0.97 |
| Bi5–O2 | 2.076 | 1 | 0.775 | 1.10 | 0.98 |
| Bi4–O6 | 2.111 | 1 | 0.728 | 1.12 | 0.99 |
| Bi5–O16 | 2.113 | 1 | 0.733 | 1.12 | 0.99 |
| Bi5–O7 | 2.116 | 1 | 0.729 | 1.12 | 0.99 |
| Bi4–O10 | 2.126 | 1 | 0.705 | 1.13 | 1.00 |
| Bi2–O4 | 2.128 | 1 | 0.694 | 1.13 | 1.00 |
| Bi5–O13 | 2.134 | 1 | 0.706 | 1.13 | 1.00 |
| Bi1–O8 | 2.138 | 1 | 0.690 | 1.13 | 1.00 |
| Bi3–O13 | 2.143 | 1 | 0.682 | 1.14 | 1.01 |
| Bi6–O4 | 2.153 | 1 | 0.655 | 1.14 | 1.01 |
| Bi6–O14 | 2.156 | 1 | 0.666 | 1.14 | 1.01 |
| Bi2–O2 | 2.168 | 1 | 0.616 | 1.15 | 1.02 |
| Bi5–O10 | 2.190 | 1 | 0.626 | 1.16 | 1.03 |
| Bi2–O3 | 2.192 | 1 | 0.602 | 1.16 | 1.03 |
| Bi1–O3 | 2.203 | 1 | 0.593 | 1.17 | 1.04 |
| Bi1–O17 | 2.207 | 1 | 0.586 | 1.17 | 1.04 |
| Bi4–O5 | 2.215 | 1 | 0.583 | 1.17 | 1.04 |
| Bi6–O11 | 2.215 | 1 | 0.579 | 1.17 | 1.04 |
| Bi3–O8 | 2.216 | 1 | 0.584 | 1.17 | 1.04 |
| Bi3–O16 | 2.295 | 1 | 0.489 | 1.22 | 1.08 |
| Bi3–O3 | 2.306 | 1 | 0.467 | 1.22 | 1.08 |
| Bi6–O17 | 2.407 | 1 | 0.378 | 1.25 | 1.16 |
| Pb–O15 | 2.114 | 1 | 0.717 | 1.12 | 0.99 |
| Pb–O17 | 2.161 | 1 | 0.643 | 1.15 | 1.02 |
| Pb–O7 | 2.216 | 1 | 0.563 | 1.17 | 1.04 |
| Pb–O14 | 2.224 | 1 | 0.550 | 1.18 | 1.05 |
| Pb–O4 | 2.242 | 1 | 0.521 | 1.19 | 1.05 |
| Pb–O11 | 2.269 | 1 | 0.512 | 1.20 | 1.07 |
| Cd5–O6 | 2.218 | 1 | 0.455 | 1.15 | 1.06 |
| Cd2–O16 | 2.221 | 1 | 0.440 | 1.15 | 1.07 |
| Cd1–O15 | 2.239 | 1 | 0.434 | 1.16 | 1.07 |
| Cd3–O6 | 2.249 | 1 | 0.428 | 1.17 | 1.08 |
| Cd1–O8 | 2.252 | 1 | 0.414 | 1.17 | 1.08 |
| Cd5–O11 | 2.253 | 1 | 0.414 | 1.17 | 1.08 |
| Cd4–O14 | 2.260 | 1 | 0.407 | 1.18 | 1.08 |
| Cd2–O10 | 2.261 | 1 | 0.397 | 1.18 | 1.09 |
| Cd4–O15 | 2.281 | 1 | 0.402 | 1.19 | 1.09 |
| Cd1–O13 | 2.290 | 1 | 0.375 | 1.19 | 1.10 |
| Cd5–O14 | 2.318 | 1 | 0.366 | 1.21 | 1.11 |
| Cd2–O6 | 2.335 | 1 | 0.344 | 1.21 | 1.12 |
| Cd1–O7 | 2.342 | 1 | 0.337 | 1.22 | 1.12 |
| Cd4–O11 | 2.344 | 1 | 0.351 | 1.22 | 1.13 |
| Cd1–O16 | 2.418 | 1 | 0.292 | 1.26 | 1.16 |
| Cd1–O2 | 2.443 | 1 | 0.273 | 1.27 | 1.17 |
| Cd2–O13 | 2.443 | 1 | 0.272 | 1.25 | 1.20 |
| Cd3–F6 | 2.164 | 1 | 0.452 | 1.13 | 1.04 |
| Cd3–F1 | 2.175 | 1 | 0.437 | 1.15 | 1.02 |
| Cd4–F4 | 2.182 | 1 | 0.433 | 1.16 | 1.03 |
| Cd3–F3 | 2.189 | 1 | 0.432 | 1.14 | 1.05 |
| Cd5–F1 | 2.233 | 1 | 0.376 | 1.18 | 1.05 |
| Cd4–F2 | 2.237 | 1 | 0.381 | 1.16 | 1.07 |
| Cd2–F6 | 2.246 | 1 | 0.369 | 1.17 | 1.08 |
| Cd2–F3 | 2.275 | 1 | 0.350 | 1.18 | 1.09 |
| Cd3–F2 | 2.280 | 1 | 0.344 | 1.19 | 1.09 |
| Cd5–F5 | 2.305 | 1 | 0.317 | 1.22 | 1.08 |
| Cd4–F1 | 2.323 | 1 | 0.309 | 1.23 | 1.09 |
| Cd5–F2 | 2.332 | 1 | 0.304 | 1.21 | 1.12 |
| Bi4–F5 | 2.359 | 1 | 0.361 | 1.27 | 1.09 |
| Bi1–F4 | 2.422 | 1 | 0.311 | 1.31 | 1.11 |
| Bi6–F5 | 2.573 | 1 | 0.229 | 1.39 | 1.18 |
| Bi3–F6 | 2.637 | 1 | 0.204 | 1.42 | 1.21 |

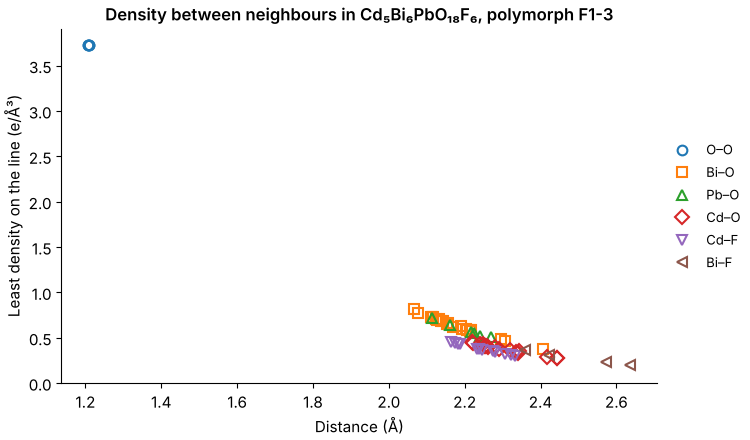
The least electron density on the straight line between each pair of neighbours, against their distance.

This is the density in e/Å³ along the densest contact of each pair of elements, against the share of the way from the first atom to the second.

| Share | O–O, 1.21 Å | Bi–O, 2.07 Å | Pb–O, 2.11 Å | Cd–O, 2.22 Å | Cd–F, 2.16 Å | Bi–F, 2.36 Å |
| --- | --- | --- | --- | --- | --- | --- |
| 0.15 | 15.2 | 63.8 | 59.4 | 24.4 | 25.8 | 38.3 |
| 0.20 | 7.24 | 24.6 | 22.5 | 15.9 | 16.6 | 17 |
| 0.25 | 5.6 | 13.1 | 11.9 | 8.69 | 9.4 | 7.97 |
| 0.30 | 4.93 | 6.52 | 5.99 | 4.18 | 4.63 | 3.61 |
| 0.35 | 4.42 | 3.24 | 3 | 1.99 | 2.23 | 1.73 |
| 0.40 | 4.04 | 1.74 | 1.61 | 1.01 | 1.13 | 0.911 |
| 0.45 | 3.81 | 1.09 | 0.994 | 0.602 | 0.646 | 0.545 |
| 0.50 | 3.73 | 0.847 | 0.756 | 0.464 | 0.47 | 0.392 |
| 0.55 | 3.81 | 0.823 | 0.724 | 0.478 | 0.468 | 0.365 |
| 0.60 | 4.03 | 0.957 | 0.843 | 0.617 | 0.61 | 0.448 |
| 0.65 | 4.4 | 1.28 | 1.14 | 0.919 | 0.951 | 0.68 |
| 0.70 | 4.9 | 1.84 | 1.68 | 1.47 | 1.62 | 1.18 |
| 0.75 | 5.56 | 2.73 | 2.56 | 2.39 | 2.84 | 2.17 |
| 0.80 | 7.21 | 4.04 | 3.88 | 3.86 | 5.02 | 4.08 |
| 0.85 | 15.1 | 5.71 | 5.58 | 5.87 | 8.46 | 7.4 |

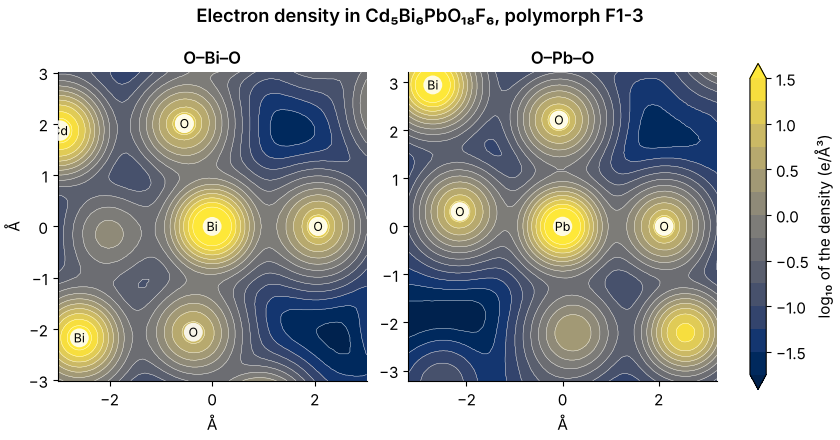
The density of all electrons in planes through O–Bi–O and O–Pb–O, with contours a quarter of a decade apart. Atoms within 0.35 Å of a plane are labelled.

The electron localisation function, ELF, is near 1 where electrons pair, 0.5 in a uniform gas, and near 0 between closed shells. It was found from the smooth valence orbitals, as the mean of the two spins', on a grid of 36×48×80 points, so it is only qualitative near a nucleus, and means nothing inside the cores. These are its values along the same lines.

| Share | O–O | Bi–O | Pb–O | Cd–O | Cd–F | Bi–F |
| --- | --- | --- | --- | --- | --- | --- |
| 0.25 | 0.48 | 0.21 | 0.18 | 0.06 | 0.05 | 0.20 |
| 0.30 | 0.59 | 0.19 | 0.15 | 0.13 | 0.11 | 0.28 |
| 0.35 | 0.69 | 0.26 | 0.23 | 0.20 | 0.18 | 0.39 |
| 0.40 | 0.76 | 0.34 | 0.32 | 0.21 | 0.20 | 0.40 |
| 0.45 | 0.80 | 0.34 | 0.35 | 0.17 | 0.15 | 0.27 |
| 0.50 | 0.82 | 0.32 | 0.33 | 0.14 | 0.11 | 0.15 |
| 0.55 | 0.80 | 0.38 | 0.36 | 0.23 | 0.16 | 0.15 |
| 0.60 | 0.76 | 0.54 | 0.51 | 0.49 | 0.38 | 0.28 |
| 0.65 | 0.68 | 0.70 | 0.69 | 0.75 | 0.66 | 0.54 |
| 0.70 | 0.58 | 0.78 | 0.78 | 0.84 | 0.80 | 0.75 |
| 0.75 | 0.47 | 0.77 | 0.78 | 0.85 | 0.82 | 0.82 |

| Pair | Mean ELF where the density is least |
| --- | --- |
| O–O | 0.82 |
| Bi–O | 0.29 |
| Pb–O | 0.27 |
| Cd–O | 0.13 |
| Cd–F | 0.10 |
| Bi–F | 0.11 |

Its maxima above 0.6 that lie over 0.45 Å from every nucleus mark bonding pairs, lone pairs, or the closed outer shell of an anion or a cation. One this close to a heavy atom can lie inside its core. In a void with almost no density the function is unreliable. Those over 0.5 Å beyond the nearest atom's covalent radius aren't listed. This is the highest beside each site.

| Nearest site | ELF | Fractional position | Distance (Å) | Next nearest | Its distance (Å) |
| --- | --- | --- | --- | --- | --- |
| O12 | 0.90 | 0.528 0.417 0.250 | 0.58 | O9 | 1.63 |
| O18 | 0.90 | 0.583 0.292 0.438 | 0.58 | O1 | 1.59 |
| O1 | 0.90 | 0.556 0.396 0.575 | 0.58 | O18 | 1.62 |
| O9 | 0.90 | 0.167 0.354 0.262 | 0.57 | O12 | 1.60 |
| O5 | 0.88 | 0.278 0.188 0.625 | 0.57 | Bi5 | 2.35 |
| O7 | 0.87 | 0.361 0.042 0.812 | 0.59 | Bi2 | 2.14 |
| O4 | 0.87 | 0.889 0.271 0.950 | 0.58 | Pb | 2.31 |
| O2 | 0.87 | 0.694 0.000 0.712 | 0.59 | Cd1 | 2.13 |
| O13 | 0.87 | 0.778 0.729 0.700 | 0.56 | Cd1 | 1.75 |
| O10 | 0.87 | 0.889 0.896 0.475 | 0.59 | Cd3 | 2.17 |
| O15 | 0.87 | 0.000 0.750 0.912 | 0.61 | Bi1 | 2.10 |
| O16 | 0.87 | 0.361 0.771 0.662 | 0.58 | Cd1 | 1.85 |
| O8 | 0.87 | 0.417 0.521 0.812 | 0.58 | Bi1 | 2.31 |
| O17 | 0.87 | 0.361 0.250 0.912 | 0.56 | Bi2 | 2.16 |
| O3 | 0.86 | 0.806 0.479 0.775 | 0.60 | Bi2 | 2.18 |
| O14 | 0.86 | 0.528 0.938 0.038 | 0.60 | Cd4 | 1.82 |
| O6 | 0.86 | 0.333 0.938 0.412 | 0.58 | Cd2 | 1.90 |
| O11 | 0.86 | 0.083 0.062 0.150 | 0.61 | Cd5 | 1.82 |
| F1 | 0.86 | 0.583 0.688 0.238 | 0.55 | O12 | 2.21 |
| F6 | 0.85 | 0.722 0.521 0.438 | 0.54 | O18 | 2.34 |
| F3 | 0.85 | 0.306 0.500 0.425 | 0.58 | O18 | 2.38 |
| F2 | 0.85 | 0.167 0.646 0.188 | 0.56 | O12 | 2.33 |
| F4 | 0.85 | 0.611 0.521 0.988 | 0.53 | Cd4 | 2.46 |
| F5 | 0.85 | 0.639 0.167 0.288 | 0.55 | O12 | 2.44 |
| Bi6 | 0.72 | 0.806 0.354 0.162 | 1.46 | O9 | 2.44 |
| Bi1 | 0.71 | 0.083 0.500 0.038 | 1.47 | F2 | 2.46 |
| Bi4 | 0.69 | 0.000 0.312 0.388 | 1.47 | F3 | 2.33 |

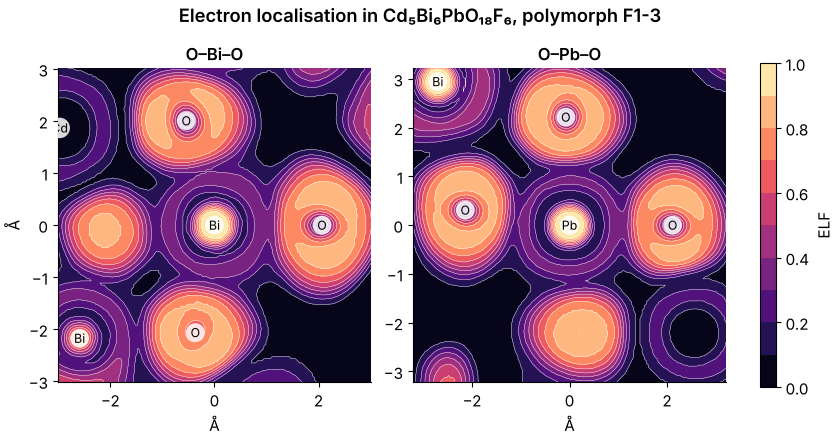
The electron localisation function of the valence electrons in planes through O–Bi–O and O–Pb–O. Atoms within 0.35 Å of a plane are labelled, and values inside their cores mean nothing. Any specks or ragged edges where the density is low are numerical noise.

VASP averages an electron's electrostatic energy in the smooth density over a small sphere round each nucleus. Between atoms of one element, a lower energy tends to bind the core electrons more tightly. It isn't a core level, which also feels exchange and correlation, and the true shape of the atom's own shells inside its sphere. So calculated core levels can split by more or less. These are VASP's values in eV, with the atoms in order of atomic number.

```
 average (electrostatic) potential at core
       1-125.2243       2-120.6039       3-120.2895       4-120.9720       5-120.6869
       6-120.7104       7-120.7919       8-120.5629       9-124.6844      10-120.8559
      11-120.3043      12-124.6999      13-120.8842      14-120.7450      15-120.4518
      16-120.6622      17-120.5486      18-125.1884      19-118.6332      20-118.5035
      21-118.0768      22-118.4086      23-118.7770      24-118.4256      25 -72.6462
      26 -72.7957      27 -72.7688      28 -72.5068      29 -72.6623      30 -57.7302
      31 -63.4638      32 -63.5152      33 -63.5241      34 -63.7832      35 -63.7594
      36 -63.5461
```

| Site | Energy at the core (eV) | Below the element's mean (eV) | Madelung potential of the Bader charges (V) | Of the nominal charges (V) |
| --- | --- | --- | --- | --- |
| Cd1 | -72.646 | -0.03 | -15.85 | -16.54 |
| Cd2 | -72.796 | +0.12 | -15.19 | -26.46 |
| Cd3 | -72.769 | +0.09 | -14.24 | -27.98 |
| Cd4 | -72.507 | -0.17 | -14.63 | -21.51 |
| Cd5 | -72.662 | -0.01 | -14.53 | -28.38 |
| Bi1 | -63.464 | -0.13 | -18.99 | -32.28 |
| Bi2 | -63.515 | -0.08 | -19.56 | -34.05 |
| Bi3 | -63.524 | -0.07 | -18.56 | -37.12 |
| Bi4 | -63.783 | +0.18 | -16.75 | -48.63 |
| Bi5 | -63.759 | +0.16 | -25.49 | -42.69 |
| Bi6 | -63.546 | -0.05 | -18.00 | -42.30 |
| Pb | -57.730 | 0.00 | -21.95 | -22.15 |
| O1 | -125.224 | +3.62 | -0.23 | -1.31 |
| O2 | -120.604 | -1.00 | +12.76 | +29.91 |
| O3 | -120.290 | -1.31 | +12.34 | +37.03 |
| O4 | -120.972 | -0.63 | +12.73 | +33.12 |
| O5 | -120.687 | -0.92 | +13.99 | +27.62 |
| O6 | -120.710 | -0.89 | +13.69 | +17.53 |
| O7 | -120.792 | -0.81 | +12.39 | +28.90 |
| O8 | -120.563 | -1.04 | +12.22 | +37.50 |
| O9 | -124.684 | +3.08 | +0.93 | -9.33 |
| O10 | -120.856 | -0.75 | +13.37 | +22.24 |
| O11 | -120.304 | -1.30 | +13.17 | +19.34 |
| O12 | -124.700 | +3.10 | -1.77 | -12.47 |
| O13 | -120.884 | -0.72 | +12.48 | +29.81 |
| O14 | -120.745 | -0.86 | +13.00 | +22.15 |
| O15 | -120.452 | -1.15 | +12.23 | +25.60 |
| O16 | -120.662 | -0.94 | +12.97 | +28.52 |
| O17 | -120.549 | -1.06 | +12.48 | +31.99 |
| O18 | -125.188 | +3.58 | -0.61 | -8.16 |
| F1 | -118.633 | +0.16 | +7.51 | +2.05 |
| F2 | -118.504 | +0.03 | +7.85 | +2.50 |
| F3 | -118.077 | -0.39 | +7.49 | -0.99 |
| F4 | -118.409 | -0.06 | +7.48 | +17.67 |
| F5 | -118.777 | +0.31 | +8.88 | +5.03 |
| F6 | -118.426 | -0.05 | +7.61 | +1.07 |

The Madelung potentials are Ewald sums over point charges at the other nuclei. A higher one binds electrons more tightly, but it leaves out the atom's own charge and the shapes of its neighbours, so it need not follow small shifts. Their energy, E = ½ Σ qV, is -8.89 eV per atom with the Bader charges and -30.82 with the nominal ones.

## Thermal expansion and heat capacity of polymorph F1-3

The phonons here are calculated in the learned interatomic potential that was used for the structure search.

A harmonic crystal doesn't expand. A real one does because its frequencies change with strain, so that straining it can lower the phonons' free energy at the cost of some elastic energy. Two routes are taken. The first expands to first order about the static structure, which gives every direction. The second finds the least of the free energy over several volumes, which also gives the bulk modulus against temperature, but it keeps the static shape of the cell at each volume. Neither includes the change of frequency that the phonons' own amplitudes bring.

### Polymorph F1-3

The structure (P1, 36 atoms) was taken from DFT and relaxed again in the learned potential, since phonons need a structure at rest in the forces that are used. Its volume went from 15.080 to 15.166 Å³ per atom, a change of 0.6%, and the furthest that an atom moved within the cell was 0.151 Å. The conventional cell is then a = 5.517, b = 8.012 and c = 12.640 Å, with α = 90.9°, β = 102.1° and γ = 91.6°.

The force constants come from moving each of the 36 atoms of the primitive cell by ±0.02 Å along three axes, in a supercell of 2520 atoms whose shortest repeat is 36.2 Å. On a mesh of 12×8×6 wave vectors, which avoids Γ, the frequencies reach 47.60 THz and average 8.35 THz. The lowest is 0.16 THz, so none is imaginary.

The mesh's modes are spread as follows, per atom of the crystal. Each mode is divided among the elements by their shares of its kinetic energy.

| Frequency (THz) | All | O | F | Cd | Pb | Bi |
| --- | --- | --- | --- | --- | --- | --- |
| 0.00 to 1.59 | 0.1795 | 0.0280 | 0.0107 | 0.0455 | 0.0080 | 0.0873 |
| 1.59 to 3.17 | 0.5516 | 0.1533 | 0.0359 | 0.1368 | 0.0311 | 0.1945 |
| 3.17 to 4.76 | 0.4715 | 0.1366 | 0.0782 | 0.1277 | 0.0195 | 0.1095 |
| 4.76 to 6.35 | 0.3388 | 0.1209 | 0.0780 | 0.0565 | 0.0152 | 0.0681 |
| 6.35 to 7.93 | 0.2469 | 0.1119 | 0.0940 | 0.0195 | 0.0042 | 0.0173 |
| 7.93 to 9.52 | 0.1840 | 0.1043 | 0.0620 | 0.0115 | 0.0016 | 0.0046 |
| 9.52 to 11.11 | 0.1811 | 0.1005 | 0.0681 | 0.0095 | 0.0006 | 0.0024 |
| 11.11 to 12.70 | 0.1687 | 0.1209 | 0.0386 | 0.0061 | 0.0004 | 0.0026 |
| 12.70 to 14.28 | 0.1752 | 0.1432 | 0.0266 | 0.0018 | 0.0005 | 0.0032 |
| 14.28 to 15.87 | 0.1479 | 0.1386 | 0.0046 | 0.0006 | 0.0009 | 0.0032 |
| 15.87 to 17.46 | 0.1207 | 0.1140 | 0.0021 | 0.0004 | 0.0009 | 0.0033 |
| 17.46 to 19.04 | 0.1227 | 0.1180 | 0.0011 | 0.0005 | 0.0003 | 0.0028 |
| 19.04 to 20.63 | 0.0558 | 0.0542 | 0.0002 | 0.0001 | 0.0001 | 0.0013 |
| 46.02 to 47.61 | 0.0556 | 0.0556 | 0.0000 | 0.0000 | 0.0000 | 0.0000 |

#### Heat capacity and entropy

With x = hν/kT, a mode adds k·x²eˣ/(eˣ − 1)² to the heat capacity, k[x/(eˣ − 1) − ln(1 − e⁻ˣ)] to the entropy, and hν/2 + kT ln(1 − e⁻ˣ) to the free energy. These are averaged over the mesh, and given per atom. The mean square frequency is 125.80 THz², which corresponds to a Debye temperature of (h/k)·√(5⟨ν²⟩/3) = 695 K.

| T (K) | Free energy (meV) | Energy (meV) | Entropy (k) | Cv (k) | Cv (J/(g K)) |
| --- | --- | --- | --- | --- | --- |
| 0 | 51.78 | 51.78 | 0.0000 | 0.0000 | 0.0000 |
| 30 | 51.65 | 52.10 | 0.1718 | 0.3659 | 0.0452 |
| 40 | 51.45 | 52.50 | 0.3047 | 0.5658 | 0.0698 |
| 50 | 51.12 | 53.07 | 0.4513 | 0.7520 | 0.0928 |
| 75 | 49.74 | 55.13 | 0.8332 | 1.1405 | 0.1408 |
| 100 | 47.54 | 57.92 | 1.2043 | 1.4423 | 0.1780 |
| 125 | 44.57 | 61.30 | 1.5531 | 1.6856 | 0.2080 |
| 150 | 40.87 | 65.15 | 1.8787 | 1.8851 | 0.2327 |
| 200 | 31.48 | 73.96 | 2.4647 | 2.1833 | 0.2695 |
| 250 | 19.74 | 83.83 | 2.9749 | 2.3839 | 0.2942 |
| 300 | 5.93 | 94.41 | 3.4224 | 2.5211 | 0.3112 |
| 350 | −9.68 | 105.49 | 3.8187 | 2.6175 | 0.3231 |
| 400 | −26.91 | 116.93 | 4.1730 | 2.6875 | 0.3317 |
| 450 | −45.59 | 128.63 | 4.4927 | 2.7400 | 0.3382 |
| 500 | −65.59 | 140.52 | 4.7836 | 2.7803 | 0.3432 |
| 600 | −109.08 | 164.75 | 5.2959 | 2.8373 | 0.3502 |
| 700 | −156.65 | 189.37 | 5.7363 | 2.8749 | 0.3548 |
| 800 | −207.78 | 214.26 | 6.1220 | 2.9010 | 0.3581 |
| 900 | −262.04 | 239.34 | 6.4648 | 2.9199 | 0.3604 |
| 1000 | −319.10 | 264.57 | 6.7732 | 2.9339 | 0.3621 |

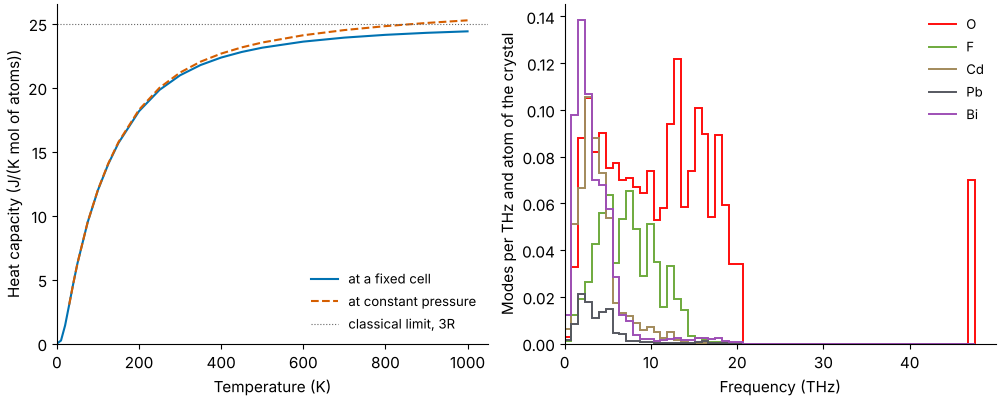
The lattice's heat capacity in F1-3 (left), and the density of the phonons from which it comes, divided among the elements by their shares of each mode's kinetic energy (right).

#### Stiffness

The cell was strained by ±0.6% in each of the six Voigt directions, with shears as engineering strains, and its atoms were relaxed each time. x, y and z are the Cartesian axes in which the conventional cell's unit vectors are a = (1.000, 0.001, 0.001), b = (−0.028, 1.000, −0.002), c = (−0.210, −0.019, 0.978). Stresses are in GPa, and positive in tension.

| Strain | xx | yy | zz | yz | xz | xy | Energy (meV/atom) | Largest shift (Å) |
| --- | --- | --- | --- | --- | --- | --- | --- | --- |
| +xx | 0.685 | 0.186 | 0.240 | −0.009 | 0.008 | 0.041 | 0.195 | 0.023 |
| −xx | −0.707 | −0.202 | −0.244 | 0.008 | −0.008 | −0.043 | 0.199 | 0.023 |
| +yy | 0.187 | 0.383 | 0.133 | −0.045 | 0.006 | 0.050 | 0.109 | 0.025 |
| −yy | −0.203 | −0.410 | −0.142 | 0.047 | −0.008 | −0.049 | 0.115 | 0.025 |
| +zz | 0.238 | 0.134 | 0.563 | −0.078 | 0.010 | 0.018 | 0.161 | 0.023 |
| −zz | −0.247 | −0.141 | −0.576 | 0.083 | −0.011 | −0.019 | 0.163 | 0.023 |
| +yz | −0.009 | −0.047 | −0.081 | 0.108 | 0.016 | 0.005 | 0.031 | 0.025 |
| −yz | 0.008 | 0.046 | 0.080 | −0.111 | −0.015 | −0.005 | 0.031 | 0.025 |
| +xz | 0.006 | 0.006 | 0.010 | 0.016 | 0.157 | −0.009 | 0.044 | 0.013 |
| −xz | −0.010 | −0.008 | −0.012 | −0.016 | −0.156 | 0.009 | 0.044 | 0.013 |
| +xy | 0.040 | 0.048 | 0.017 | 0.005 | −0.009 | 0.160 | 0.045 | 0.013 |
| −xy | −0.044 | −0.051 | −0.019 | −0.005 | 0.009 | −0.162 | 0.046 | 0.013 |

Each column of the stiffness is the difference between two such stresses over 0.012. So C₁₁ = (0.685 − (−0.707))/0.012 = 116.0 GPa. Making the matrix symmetric and giving it the relaxed structure's symmetry changes no entry by more than 0.1 GPa.

| C (GPa) | xx | yy | zz | yz | xz | xy |
| --- | --- | --- | --- | --- | --- | --- |
| xx | 116.0 | 32.4 | 40.4 | −1.4 | 1.3 | 7.0 |
| yy | 32.4 | 66.1 | 22.9 | −7.7 | 1.2 | 8.2 |
| zz | 40.4 | 22.9 | 94.9 | −13.4 | 1.8 | 3.1 |
| yz | −1.4 | −7.7 | −13.4 | 18.2 | 2.6 | 0.8 |
| xz | 1.3 | 1.2 | 1.8 | 2.6 | 26.1 | −1.5 |
| xy | 7.0 | 8.2 | 3.1 | 0.8 | −1.5 | 26.8 |

Its least eigenvalue is 13.9 GPa, so it resists every strain. Its inverse is the compliance S, and one over the sum of S's upper left nine entries is the static bulk modulus under even pressure, 41.4 GPa.

#### Grüneisen parameters

The force constants were calculated again in each of the twelve strained cells. A mode with eigenvector e and angular frequency ω then has γᵢ = −⟨e|∂D/∂εᵢ|e⟩/(2ω²) = −∂ln ω/∂εᵢ, where D is the dynamical matrix, and its volume parameter is the mean of γ along x, y and z. The optical modes at Γ are these. Modes within 0.005 THz share their mean. No separate long-range electric term is added to the phonons, so the splitting of longitudinal from transverse optical modes is missing at Γ and rough near it.

| Mode | THz | Mostly | γ xx | γ yy | γ zz | γ volume |
| --- | --- | --- | --- | --- | --- | --- |
| 4 | 1.06 | Cd 46% | 4.54 | −2.46 | −7.94 | −1.95 |
| 5 | 1.24 | Bi 43% | 0.18 | −0.40 | −2.05 | −0.75 |
| 6 | 1.41 | Bi 42% | −0.91 | 2.32 | −1.75 | −0.11 |
| 7 | 1.51 | Bi 47% | −2.18 | 2.33 | −2.47 | −0.77 |
| 8 | 1.56 | Bi 50% | 1.84 | 0.16 | 0.20 | 0.74 |
| 9 | 1.62 | Bi 64% | 1.32 | 0.05 | 0.69 | 0.69 |
| 10 | 1.70 | O 81% | 3.29 | 3.68 | 3.33 | 3.44 |
| 11 | 1.85 | O 37% | 1.46 | 0.61 | −1.25 | 0.27 |
| 12 | 1.94 | O 45% | 2.53 | 0.51 | −0.39 | 0.89 |
| 13 | 2.10 | Bi 49% | 2.02 | 0.64 | 0.82 | 1.16 |
| 14 | 2.18 | Bi 60% | 1.61 | 0.75 | 1.03 | 1.13 |
| 15 | 2.23 | Bi 29% | 0.02 | 1.23 | 0.01 | 0.42 |
| 16 | 2.33 | Bi 55% | 1.30 | 0.88 | 0.92 | 1.03 |
| 17 | 2.48 | Bi 48% | 0.65 | 0.54 | 0.23 | 0.47 |
| 18 | 2.54 | O 47% | 0.90 | 1.20 | 1.37 | 1.16 |
| 19 | 2.58 | Bi 39% | 0.44 | 0.04 | 0.89 | 0.46 |
| 20 | 2.63 | Bi 27% | 0.93 | 0.71 | 1.80 | 1.15 |
| 21 | 2.79 | O 46% | 1.27 | 0.94 | 2.18 | 1.47 |
| 22 | 2.83 | O 54% | 0.91 | 1.25 | 1.51 | 1.22 |
| 23 | 2.91 | Cd 41% | 1.17 | 0.86 | 1.70 | 1.24 |
| 24 | 2.96 | Bi 37% | 0.50 | 1.27 | 0.52 | 0.76 |
| 25 | 3.02 | Cd 40% | 1.25 | 0.68 | 0.71 | 0.88 |
| 26 | 3.10 | Cd 46% | 1.27 | 1.53 | 1.77 | 1.52 |
| 27 | 3.14 | Bi 37% | 1.13 | 0.81 | 0.80 | 0.91 |
| 28 | 3.23 | Bi 30% | 0.79 | 0.71 | 1.02 | 0.84 |
| 29 | 3.27 | O 30% | 1.24 | 1.31 | 1.07 | 1.20 |
| 30 | 3.44 | Cd 31% | 0.47 | 0.30 | 1.59 | 0.79 |
| 31 | 3.51 | O 35% | 1.10 | 0.98 | 2.16 | 1.42 |
| 32 | 3.69 | Cd 30% | 1.39 | 1.05 | 0.78 | 1.07 |
| 33 | 3.76 | O 28% | 0.21 | 0.46 | 0.71 | 0.46 |
| 34 | 3.82 | O 30% | 1.04 | 0.85 | 1.20 | 1.03 |
| 35 | 3.92 | Cd 30% | 0.67 | −0.09 | 0.70 | 0.43 |
| 36 | 3.97 | O 60% | 0.80 | 1.61 | 0.61 | 1.01 |
| 37 | 4.02 | O 40% | 1.35 | 2.24 | 1.30 | 1.63 |
| 38 | 4.20 | Cd 31% | 1.66 | 1.08 | 1.52 | 1.42 |
| 39 | 4.24 | Cd 46% | 0.97 | 0.83 | 1.03 | 0.94 |
| 40 | 4.31 | Bi 29% | 1.43 | 1.12 | 1.21 | 1.26 |
| 41 | 4.34 | O 29% | 1.20 | 1.67 | 0.87 | 1.24 |
| 42 | 4.58 | O 35% | 1.33 | 1.13 | 0.97 | 1.14 |
| 43 | 4.61 | O 32% | 1.37 | 1.18 | 1.25 | 1.27 |
| 44 | 4.67 | Bi 41% | 0.83 | 0.96 | 0.79 | 0.86 |
| 45 | 4.79 | Bi 33% | 0.73 | 0.99 | 1.92 | 1.21 |
| 46 | 4.85 | O 55% | 0.89 | 1.58 | 0.48 | 0.98 |
| 47 | 4.89 | O 43% | 1.37 | 1.32 | 0.43 | 1.04 |
| 48 | 5.26 | Cd 29% | 0.61 | 0.77 | 0.90 | 0.76 |
| 49 | 5.28 | F 31% | 0.31 | 0.12 | 0.76 | 0.40 |
| 50 | 5.43 | F 41% | 1.18 | 1.04 | 2.53 | 1.58 |
| 51 | 5.55 | O 34% | 1.00 | 0.43 | 0.83 | 0.75 |
| 52 | 5.62 | F 38% | 1.09 | 0.42 | 1.19 | 0.90 |
| 53 | 5.76 | F 35% | 0.89 | 0.83 | 1.11 | 0.94 |
| 54 | 6.05 | O 87% | 1.78 | 2.33 | 1.43 | 1.85 |
| 55 | 6.08 | O 53% | 1.29 | 0.38 | 0.94 | 0.87 |
| 56 | 6.41 | F 57% | 1.10 | 0.66 | 1.69 | 1.15 |
| 57 | 6.62 | O 46% | 0.99 | 0.57 | 0.35 | 0.64 |
| 58 | 6.67 | O 73% | 0.87 | 0.80 | 0.57 | 0.74 |
| 59 | 6.76 | F 65% | 0.74 | 0.68 | 1.57 | 1.00 |
| 60 | 6.89 | O 50% | 0.68 | −0.01 | 0.17 | 0.28 |
| 61 | 7.08 | O 71% | 0.73 | 0.09 | 0.44 | 0.42 |
| 62 | 7.20 | O 69% | 0.69 | 0.75 | 1.27 | 0.90 |
| 63 | 7.38 | O 50% | 0.43 | 0.11 | 0.36 | 0.30 |
| 64 | 7.59 | F 69% | 0.82 | 0.21 | 0.68 | 0.57 |
| 65 | 7.83 | O 67% | 1.04 | 0.43 | 1.03 | 0.84 |
| 66 | 7.95 | F 66% | 1.22 | 0.03 | 1.10 | 0.78 |
| 67 | 8.33 | O 56% | 1.11 | 0.56 | 1.29 | 0.99 |
| 68 | 8.41 | O 64% | 1.57 | 0.98 | 0.98 | 1.17 |
| 69 | 8.63 | O 78% | 0.45 | 0.55 | 1.20 | 0.73 |
| 70 | 9.05 | O 71% | 1.07 | 0.34 | 0.62 | 0.68 |
| 71 | 9.36 | O 76% | 0.18 | 0.81 | 0.07 | 0.35 |
| 72 | 9.57 | F 57% | 1.03 | 0.62 | 0.75 | 0.80 |
| 73 | 9.67 | F 50% | 1.15 | 0.89 | 0.67 | 0.90 |
| 74 | 9.88 | F 56% | 0.97 | 0.25 | 0.67 | 0.63 |
| 75 | 10.28 | O 70% | 0.71 | 0.60 | 1.34 | 0.88 |
| 76 | 10.43 | O 65% | 0.83 | 0.44 | 1.04 | 0.77 |
| 77 | 10.54 | O 60% | 0.55 | 0.92 | 0.70 | 0.72 |
| 78 | 10.81 | F 57% | 0.96 | 1.11 | 0.82 | 0.97 |
| 79 | 11.03 | O 89% | 0.81 | 0.49 | 0.67 | 0.66 |
| 80 | 11.41 | O 86% | 0.64 | 0.49 | 0.59 | 0.57 |
| 81 | 12.07 | O 68% | 1.08 | 0.25 | 1.16 | 0.83 |
| 82 | 12.45 | O 67% | 1.61 | 0.15 | 0.75 | 0.84 |
| 83 | 12.53 | O 77% | 1.02 | −0.06 | 1.00 | 0.65 |
| 84 | 12.65 | O 74% | 0.98 | 0.12 | 0.67 | 0.59 |
| 85 | 12.84 | O 88% | 0.60 | −0.27 | 0.82 | 0.38 |
| 86 | 12.92 | O 82% | 1.17 | 0.43 | 1.00 | 0.87 |
| 87 | 13.03 | O 77% | 0.61 | −0.13 | 0.74 | 0.41 |
| 88 | 13.26 | O 87% | 0.88 | 0.55 | 0.49 | 0.64 |
| 89 | 13.65 | O 53% | 1.08 | 0.21 | 0.87 | 0.72 |
| 90 | 13.82 | O 91% | 0.99 | −0.11 | 0.31 | 0.40 |
| 91 | 14.26 | O 90% | 0.77 | 0.36 | 0.65 | 0.59 |
| 92 | 14.84 | O 89% | 0.86 | 0.63 | 0.40 | 0.63 |
| 93 | 14.91 | O 96% | 1.07 | 0.37 | 0.14 | 0.52 |
| 94 | 15.27 | O 95% | 0.74 | 0.22 | 0.47 | 0.48 |
| 95 | 15.69 | O 96% | 0.96 | 0.43 | 0.44 | 0.61 |
| 96 | 15.85 | O 96% | 0.66 | 0.77 | 0.22 | 0.55 |
| 97 | 16.08 | O 93% | 1.17 | 0.22 | 0.41 | 0.60 |
| 98 | 16.36 | O 95% | 0.96 | 0.24 | 0.37 | 0.52 |
| 99 | 17.10 | O 94% | 0.59 | 0.25 | 0.20 | 0.35 |
| 100 | 17.46 | O 96% | 0.82 | 0.30 | 0.34 | 0.49 |
| 101 | 17.58 | O 95% | 0.72 | 0.33 | 0.08 | 0.38 |
| 102 | 18.05 | O 98% | 1.11 | 0.32 | 0.41 | 0.61 |
| 103 | 18.21 | O 98% | 0.36 | 0.63 | 0.38 | 0.46 |
| 104 | 18.72 | O 96% | 0.68 | −0.08 | −0.08 | 0.17 |
| 105 | 19.37 | O 97% | 0.21 | 0.26 | 0.38 | 0.28 |
| 106 | 20.25 | O 98% | 0.24 | 0.16 | 0.05 | 0.15 |
| 107 | 47.56 | O 100% | −0.06 | −0.05 | −0.05 | −0.06 |
| 108 | 47.60 | O 100% | −0.01 | −0.02 | −0.04 | −0.02 |

Over the whole mesh, with the branches numbered by frequency at each wave vector:

| Branch | Range (THz) | Mean γ | Its standard deviation | Heat capacity at 300 K (k) | Mostly |
| --- | --- | --- | --- | --- | --- |
| 1 | 0.16 to 1.11 | −0.23 | 1.74 | 0.998 | Bi 44% |
| 2 | 0.20 to 1.25 | 0.53 | 0.77 | 0.998 | Bi 54% |
| 3 | 0.36 to 1.34 | 0.12 | 1.19 | 0.997 | Bi 50% |
| 4 | 0.93 to 1.44 | 0.35 | 0.86 | 0.997 | Bi 51% |
| 5 | 1.14 to 1.55 | 0.14 | 0.85 | 0.996 | Bi 48% |
| 6 | 1.32 to 1.65 | 0.75 | 0.78 | 0.995 | Bi 49% |
| 7 | 1.42 to 1.69 | 1.38 | 1.12 | 0.995 | Bi 40% |
| 8 | 1.54 to 1.78 | 1.45 | 0.80 | 0.994 | Bi 42% |
| 9 | 1.59 to 1.84 | 1.54 | 0.71 | 0.993 | Bi 38% |
| 10 | 1.70 to 1.95 | 1.05 | 0.61 | 0.993 | Bi 42% |
| 11 | 1.82 to 2.02 | 0.67 | 0.37 | 0.992 | Bi 39% |
| 12 | 1.91 to 2.10 | 0.90 | 0.34 | 0.991 | Bi 42% |
| 13 | 2.02 to 2.17 | 0.85 | 0.28 | 0.991 | Bi 44% |
| 14 | 2.08 to 2.26 | 0.87 | 0.25 | 0.990 | Bi 45% |
| 15 | 2.12 to 2.36 | 0.83 | 0.22 | 0.989 | Bi 41% |
| 16 | 2.27 to 2.42 | 0.74 | 0.24 | 0.988 | Bi 44% |
| 17 | 2.33 to 2.48 | 0.82 | 0.26 | 0.988 | Bi 42% |
| 18 | 2.44 to 2.57 | 0.96 | 0.27 | 0.987 | Bi 32% |
| 19 | 2.47 to 2.67 | 0.76 | 0.24 | 0.986 | Bi 34% |
| 20 | 2.60 to 2.73 | 0.89 | 0.27 | 0.985 | Cd 29% |
| 21 | 2.67 to 2.84 | 0.98 | 0.30 | 0.984 | Cd 33% |
| 22 | 2.74 to 2.88 | 1.18 | 0.35 | 0.983 | O 39% |
| 23 | 2.81 to 2.94 | 1.34 | 0.41 | 0.983 | O 39% |
| 24 | 2.88 to 2.99 | 1.28 | 0.44 | 0.982 | O 32% |
| 25 | 2.97 to 3.09 | 1.11 | 0.35 | 0.981 | Cd 33% |
| 26 | 3.04 to 3.19 | 1.01 | 0.32 | 0.980 | Cd 35% |
| 27 | 3.13 to 3.25 | 1.15 | 0.35 | 0.979 | Cd 36% |
| 28 | 3.20 to 3.36 | 0.91 | 0.24 | 0.978 | Cd 36% |
| 29 | 3.27 to 3.48 | 0.83 | 0.15 | 0.976 | Cd 36% |
| 30 | 3.38 to 3.63 | 0.92 | 0.18 | 0.974 | Cd 35% |
| 31 | 3.46 to 3.69 | 1.08 | 0.22 | 0.973 | Cd 29% |
| 32 | 3.58 to 3.78 | 1.21 | 0.28 | 0.971 | O 34% |
| 33 | 3.74 to 3.84 | 1.35 | 0.27 | 0.970 | O 43% |
| 34 | 3.82 to 3.94 | 1.21 | 0.31 | 0.969 | O 33% |
| 35 | 3.88 to 4.04 | 1.12 | 0.29 | 0.967 | O 33% |
| 36 | 3.95 to 4.11 | 1.17 | 0.29 | 0.966 | O 37% |
| 37 | 4.02 to 4.16 | 1.16 | 0.33 | 0.965 | O 34% |
| 38 | 4.10 to 4.23 | 1.16 | 0.30 | 0.964 | Cd 28% |
| 39 | 4.18 to 4.33 | 1.26 | 0.18 | 0.962 | O 30% |
| 40 | 4.28 to 4.44 | 1.11 | 0.12 | 0.960 | Cd 29% |
| 41 | 4.35 to 4.54 | 1.10 | 0.14 | 0.959 | Bi 27% |
| 42 | 4.49 to 4.67 | 0.98 | 0.16 | 0.957 | Cd 26% |
| 43 | 4.58 to 4.80 | 0.88 | 0.17 | 0.955 | O 32% |
| 44 | 4.68 to 4.90 | 0.95 | 0.19 | 0.953 | O 32% |
| 45 | 4.76 to 4.94 | 1.01 | 0.28 | 0.951 | O 34% |
| 46 | 4.85 to 5.06 | 0.98 | 0.27 | 0.949 | O 31% |
| 47 | 4.90 to 5.13 | 1.10 | 0.29 | 0.948 | O 29% |
| 48 | 5.08 to 5.32 | 1.01 | 0.33 | 0.945 | F 27% |
| 49 | 5.18 to 5.41 | 0.88 | 0.30 | 0.942 | F 27% |
| 50 | 5.27 to 5.54 | 1.01 | 0.22 | 0.940 | O 31% |
| 51 | 5.43 to 5.65 | 0.86 | 0.23 | 0.938 | F 28% |
| 52 | 5.54 to 5.74 | 0.96 | 0.22 | 0.935 | F 34% |
| 53 | 5.71 to 5.99 | 0.70 | 0.18 | 0.932 | O 35% |
| 54 | 5.81 to 6.07 | 1.31 | 0.33 | 0.927 | O 62% |
| 55 | 6.05 to 6.22 | 1.54 | 0.31 | 0.924 | O 73% |
| 56 | 6.18 to 6.58 | 0.85 | 0.21 | 0.918 | O 52% |
| 57 | 6.44 to 6.67 | 0.92 | 0.20 | 0.913 | F 45% |
| 58 | 6.62 to 6.78 | 0.84 | 0.10 | 0.910 | O 56% |
| 59 | 6.73 to 6.99 | 0.87 | 0.12 | 0.906 | O 45% |
| 60 | 6.82 to 7.21 | 0.53 | 0.18 | 0.901 | O 45% |
| 61 | 7.04 to 7.47 | 0.71 | 0.18 | 0.894 | O 45% |
| 62 | 7.21 to 7.74 | 0.62 | 0.15 | 0.888 | O 54% |
| 63 | 7.38 to 7.90 | 0.58 | 0.15 | 0.884 | O 44% |
| 64 | 7.57 to 7.98 | 0.63 | 0.14 | 0.881 | F 54% |
| 65 | 7.82 to 8.12 | 0.75 | 0.14 | 0.876 | O 50% |
| 66 | 7.98 to 8.30 | 0.82 | 0.14 | 0.870 | O 45% |
| 67 | 8.17 to 8.47 | 0.88 | 0.18 | 0.864 | O 48% |
| 68 | 8.42 to 8.74 | 0.80 | 0.18 | 0.857 | O 65% |
| 69 | 8.60 to 9.06 | 0.84 | 0.07 | 0.848 | O 72% |
| 70 | 9.00 to 9.29 | 0.68 | 0.10 | 0.839 | O 51% |
| 71 | 9.30 to 9.54 | 0.61 | 0.09 | 0.830 | O 68% |
| 72 | 9.51 to 9.72 | 0.76 | 0.12 | 0.824 | O 55% |
| 73 | 9.68 to 9.98 | 0.81 | 0.09 | 0.818 | O 60% |
| 74 | 9.82 to 10.20 | 0.84 | 0.10 | 0.811 | O 50% |
| 75 | 9.98 to 10.41 | 0.86 | 0.11 | 0.804 | O 55% |
| 76 | 10.35 to 10.59 | 0.81 | 0.09 | 0.796 | O 50% |
| 77 | 10.50 to 11.06 | 0.74 | 0.08 | 0.786 | O 55% |
| 78 | 10.84 to 11.30 | 0.78 | 0.06 | 0.774 | O 77% |
| 79 | 11.06 to 11.71 | 0.72 | 0.12 | 0.763 | O 79% |
| 80 | 11.43 to 12.02 | 0.74 | 0.09 | 0.748 | O 66% |
| 81 | 12.04 to 12.32 | 0.83 | 0.11 | 0.736 | O 65% |
| 82 | 12.17 to 12.52 | 0.76 | 0.08 | 0.730 | O 60% |
| 83 | 12.35 to 12.69 | 0.67 | 0.10 | 0.723 | O 76% |
| 84 | 12.54 to 12.80 | 0.65 | 0.11 | 0.718 | O 86% |
| 85 | 12.69 to 12.90 | 0.56 | 0.12 | 0.713 | O 88% |
| 86 | 12.89 to 13.11 | 0.60 | 0.09 | 0.707 | O 85% |
| 87 | 13.03 to 13.35 | 0.56 | 0.06 | 0.699 | O 87% |
| 88 | 13.27 to 13.60 | 0.63 | 0.12 | 0.689 | O 69% |
| 89 | 13.47 to 14.12 | 0.66 | 0.10 | 0.682 | O 70% |
| 90 | 13.81 to 14.47 | 0.52 | 0.05 | 0.664 | O 93% |
| 91 | 14.13 to 14.74 | 0.56 | 0.05 | 0.651 | O 91% |
| 92 | 14.47 to 14.91 | 0.58 | 0.07 | 0.644 | O 93% |
| 93 | 14.98 to 15.34 | 0.51 | 0.06 | 0.626 | O 94% |
| 94 | 15.16 to 15.67 | 0.63 | 0.09 | 0.615 | O 95% |
| 95 | 15.45 to 15.95 | 0.60 | 0.10 | 0.606 | O 95% |
| 96 | 15.68 to 16.23 | 0.49 | 0.07 | 0.597 | O 94% |
| 97 | 16.01 to 16.60 | 0.46 | 0.07 | 0.586 | O 94% |
| 98 | 16.33 to 16.77 | 0.46 | 0.05 | 0.577 | O 94% |
| 99 | 16.72 to 17.30 | 0.38 | 0.04 | 0.556 | O 95% |
| 100 | 17.30 to 17.61 | 0.53 | 0.04 | 0.543 | O 95% |
| 101 | 17.57 to 17.94 | 0.42 | 0.05 | 0.532 | O 95% |
| 102 | 17.89 to 18.16 | 0.54 | 0.05 | 0.522 | O 97% |
| 103 | 18.17 to 18.58 | 0.40 | 0.03 | 0.510 | O 97% |
| 104 | 18.64 to 19.06 | 0.17 | 0.02 | 0.495 | O 96% |
| 105 | 19.05 to 19.73 | 0.28 | 0.02 | 0.479 | O 97% |
| 106 | 20.25 to 20.62 | 0.15 | 0.01 | 0.439 | O 97% |
| 107 | 47.44 to 47.56 | −0.06 | 0.00 | 0.029 | O 100% |
| 108 | 47.59 to 47.60 | −0.03 | 0.00 | 0.029 | O 100% |

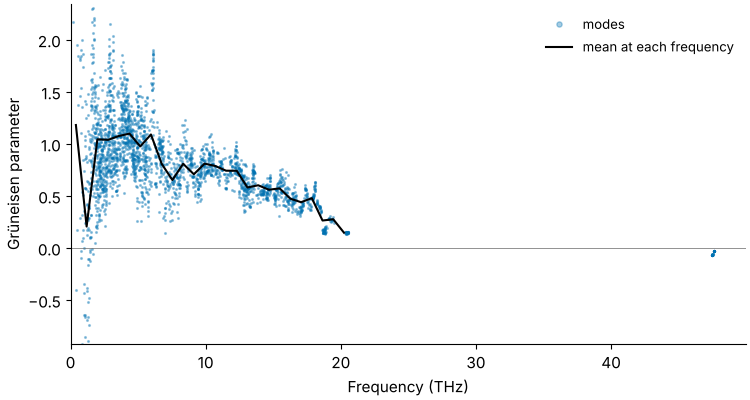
The volume Grüneisen parameters of 2,500 modes of F1-3 picked at random from the mesh, of which 36 lie outside the plot. A positive one softens as the crystal swells. Modes with a negative one hold 2.4% of the heat capacity at 300 K.

#### Expansion to first order

Warming at a fixed cell builds up a thermal pressure, positive in compression, whose slope with temperature is Σ c·γᵢ/V over the modes, where c is a mode's heat capacity. Letting the cell yield turns that into α = S·Σ c·γ/V. At 300 K, Cv = 2.5211 k per atom and V = 15.166 Å³ per atom, so Cv/V = 2.2950 MPa/K.

| Direction | γ, weighted by heat capacity | Thermal pressure's slope (MPa/K) | α (10⁻⁶/K) |
| --- | --- | --- | --- |
| xx | 1.061 | 2.435 | 13.46 |
| yy | 0.751 | 1.723 | 18.72 |
| zz | 0.711 | 1.631 | 8.48 |
| yz | −0.050 | −0.115 | 9.00 |
| xz | 0.062 | 0.142 | 1.88 |
| xy | 0.010 | 0.023 | −9.51 |

The first three add up to a volume coefficient of 40.7×10⁻⁶/K, and the shears are engineering strains. The tensor's principal values are 5.8, 12.5, 22.4×10⁻⁶/K. Zero-point motion alone swells the static cell by 0.64% in volume. The heat capacity at constant pressure adds T·V·α·C·α, which is 0.0257 k per atom at 300 K.

| T (K) | γ = αBV/Cv | α along a (10⁻⁶/K) | along b | along c | α volume | Volume over the static one (%) | Cp (J/(K mol of atoms)) |
| --- | --- | --- | --- | --- | --- | --- | --- |
| 30 | 0.662 | 3.78 | 4.23 | −2.76 | 5.32 | 0.643 | 3.043 |
| 40 | 0.761 | 4.81 | 6.66 | −2.11 | 9.46 | 0.651 | 4.707 |
| 50 | 0.809 | 5.63 | 8.77 | −1.16 | 13.37 | 0.662 | 6.258 |
| 75 | 0.842 | 7.21 | 12.54 | 1.18 | 21.08 | 0.706 | 9.498 |
| 100 | 0.834 | 8.46 | 14.76 | 3.02 | 26.42 | 0.766 | 12.022 |
| 125 | 0.817 | 9.52 | 16.13 | 4.40 | 30.24 | 0.837 | 14.064 |
| 150 | 0.799 | 10.42 | 17.03 | 5.43 | 33.07 | 0.916 | 15.744 |
| 200 | 0.769 | 11.83 | 18.06 | 6.79 | 36.87 | 1.092 | 18.269 |
| 250 | 0.748 | 12.79 | 18.62 | 7.60 | 39.18 | 1.282 | 19.986 |
| 300 | 0.734 | 13.46 | 18.96 | 8.11 | 40.66 | 1.482 | 21.175 |
| 350 | 0.724 | 13.92 | 19.17 | 8.44 | 41.65 | 1.688 | 22.025 |
| 400 | 0.717 | 14.25 | 19.32 | 8.66 | 42.33 | 1.898 | 22.656 |
| 450 | 0.712 | 14.50 | 19.42 | 8.82 | 42.83 | 2.111 | 23.139 |
| 500 | 0.707 | 14.68 | 19.49 | 8.94 | 43.19 | 2.326 | 23.521 |
| 600 | 0.701 | 14.93 | 19.59 | 9.10 | 43.68 | 2.761 | 24.088 |
| 700 | 0.697 | 15.08 | 19.65 | 9.19 | 43.98 | 3.199 | 24.492 |
| 800 | 0.693 | 15.19 | 19.69 | 9.25 | 44.18 | 3.640 | 24.800 |
| 900 | 0.691 | 15.26 | 19.72 | 9.30 | 44.32 | 4.083 | 25.047 |
| 1000 | 0.689 | 15.31 | 19.73 | 9.33 | 44.42 | 4.526 | 25.254 |

Under 30 K the mesh is too coarse for the few modes that count.

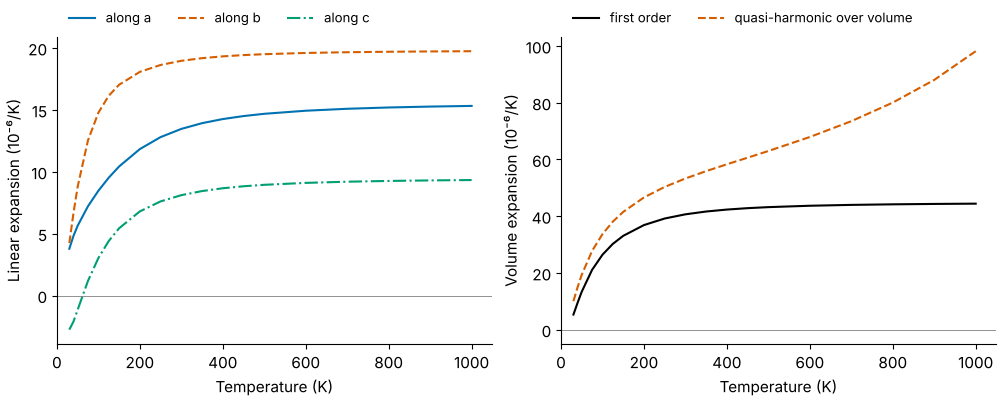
The coefficients of thermal expansion of F1-3, along the conventional cell's axes to first order (left) and of its volume (right). The quasi-harmonic curve ends where its least free energy leaves the volumes in the fit, or at 1,000 K.

#### The quasi-harmonic approximation over volume

At each of these volumes the cell's shape and the atoms were relaxed in the static potential, and the phonons were calculated again. Energies are in meV per atom, the static one being measured from the static minimum.

| Change (%) | Volume (Å³/atom) | Static energy | Static pressure (GPa) | Lowest mode (THz) | Mean (THz) | Phonons' free energy at 0 K | 300 K | 600 K | 900 K | In the fit |
| --- | --- | --- | --- | --- | --- | --- | --- | --- | --- | --- |
| −3.5 | 14.636 | 2.70 | 1.715 | 0.17 | 8.509 | 52.79 | 8.32 | −104.62 | −255.46 | yes |
| −2.0 | 14.863 | 0.84 | 0.916 | 0.15 | 8.436 | 52.33 | 7.27 | −106.57 | −258.34 | yes |
| −1.0 | 15.015 | 0.20 | 0.440 | 0.15 | 8.393 | 52.06 | 6.63 | −107.77 | −260.11 | yes |
| 0.0 | 15.166 | 0.00 | 0.000 | 0.16 | 8.347 | 51.78 | 5.93 | −109.08 | −262.04 | yes |
| 1.0 | 15.318 | 0.19 | −0.397 | 0.15 | 8.310 | 51.55 | 5.42 | −110.02 | −263.44 | yes |
| 2.0 | 15.470 | 0.74 | −0.768 | 0.15 | 8.273 | 51.32 | 4.86 | −111.07 | −265.00 | yes |
| 3.5 | 15.697 | 2.19 | −1.262 | 0.13 | 8.212 | 50.94 | 3.66 | −113.37 | −268.41 | yes |
| 5.0 | 15.925 | 4.29 | −1.686 | 0.13 | 8.162 | 50.63 | 2.81 | −114.98 | −270.79 | yes |
| 7.0 | 16.228 | 7.95 | −2.167 | 0.13 | 8.094 | 50.21 | 1.47 | −117.55 | −274.61 | yes |
| 9.5 | 16.607 | 13.65 | −2.621 | 0.11 | 8.016 | 49.73 | −0.14 | −120.63 | −279.21 | yes |

The static energy is fitted by a third-order Birch–Murnaghan curve, which gives the calculated pressures within 0.02 GPa, and the phonons' free energy by a parabola, which misses it at 300 K by at most 0.137 meV per atom. Their sum F is least at the equilibrium volume. There B = V·∂²F/∂V², α = (∂s/∂V)/B with s the entropy, and Cp = Cv + T·V·B·α².

| T (K) | Volume (Å³/atom) | B (GPa) | α volume (10⁻⁶/K) | The same to first order | Cp (J/(K mol of atoms)) |
| --- | --- | --- | --- | --- | --- |
| 0 | 15.2665 | 40.8 | 0.0 | 0.0 | 0.000 |
| 50 | 15.2724 | 40.5 | 19.3 | 13.4 | 6.302 |
| 75 | 15.2817 | 40.2 | 27.8 | 21.1 | 9.551 |
| 100 | 15.2936 | 39.8 | 33.7 | 26.4 | 12.083 |
| 125 | 15.3074 | 39.4 | 38.1 | 30.2 | 14.132 |
| 150 | 15.3227 | 39.0 | 41.5 | 33.1 | 15.819 |
| 200 | 15.3567 | 38.2 | 46.6 | 36.9 | 18.357 |
| 250 | 15.3936 | 37.3 | 50.3 | 39.2 | 20.088 |
| 300 | 15.4336 | 36.4 | 53.3 | 40.7 | 21.294 |
| 350 | 15.4759 | 35.5 | 55.9 | 41.6 | 22.166 |
| 400 | 15.5203 | 34.5 | 58.3 | 42.3 | 22.822 |
| 450 | 15.5661 | 33.6 | 60.6 | 42.8 | 23.337 |
| 500 | 15.6145 | 32.6 | 63.0 | 43.2 | 23.757 |
| 600 | 15.7170 | 30.7 | 67.9 | 43.7 | 24.422 |
| 700 | 15.8284 | 28.6 | 73.5 | 44.0 | 24.959 |
| 800 | 15.9501 | 26.5 | 80.0 | 44.2 | 25.446 |
| 900 | 16.0847 | 24.2 | 88.0 | 44.3 | 25.936 |
| 1000 | 16.2345 | 21.9 | 98.2 | 44.4 | 26.475 |

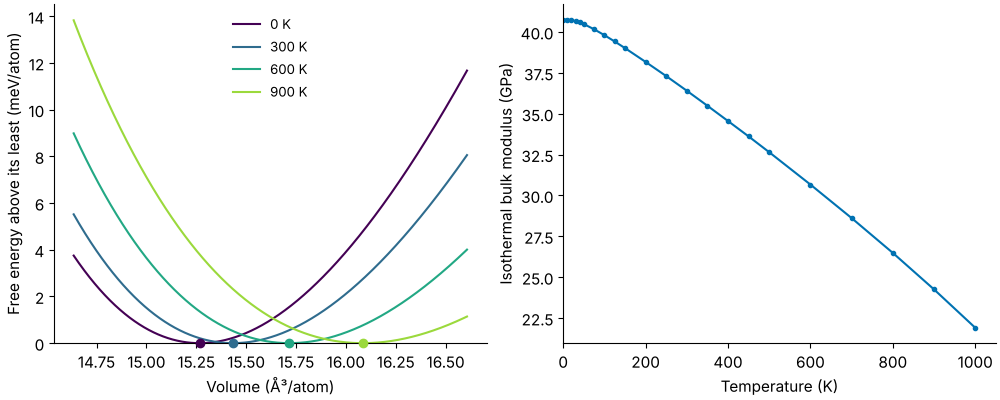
The fitted quasi-harmonic free energy of F1-3 against volume, each curve measured from its own lowest value, with a dot on each minimum that lies inside the range (left). The bulk modulus is the curvature at the minimum (right).

#### Error bars

The first-order calculation was repeated with a supercell of 1188 atoms, a mesh of 8×6×4 and strains of ±1.0%. Its lowest mode is 0.20 THz. At 300 K the two runs give the following.

| Run | α along a (10⁻⁶/K) | along b | along c | α volume | γ = αBV/Cv | Static B (GPa) | Cp (J/(K mol of atoms)) | Entropy (J/(K mol of atoms)) |
| --- | --- | --- | --- | --- | --- | --- | --- | --- |
| Main | 13.46 | 18.96 | 8.11 | 40.66 | 0.73 | 41.45 | 21.17 | 28.46 |
| Repeated | 14.64 | 14.86 | 8.30 | 38.39 | 0.70 | 41.86 | 21.17 | 28.46 |

The fit over volume was repeated without an outer volume.

| Fit | B (GPa) | α volume (10⁻⁶/K) |
| --- | --- | --- |
| All volumes | 36.40 | 53.29 |
| Without the smallest | 36.21 | 52.97 |
| Without the largest | 36.38 | 53.39 |

| Value | Source | Arithmetic | Change |
| --- | --- | --- | --- |
| Volume expansion, first order (10⁻⁶/K) | supercell, mesh and strain | 38.39 − 40.66 | −2.27 |
| Volume expansion, first order (10⁻⁶/K) | the two theories | 53.29 − 40.66 | 12.63 |
| Volume expansion, quasi-harmonic over volume (10⁻⁶/K) | the two theories | 40.66 − 53.29 | −12.63 |
| Volume expansion, quasi-harmonic over volume (10⁻⁶/K) | the fit's range | 52.97 − 53.29 | −0.32 |
| Grüneisen parameter, αBV/Cv | supercell, mesh and strain | 0.70 − 0.73 | −0.03 |
| Grüneisen parameter, αBV/Cv | the two theories | 12.63 × 0.0181, which is BV/Cv in 10⁶ K | 0.23 |
| Cp (J/(K mol of atoms)) | supercell, mesh and strain | 21.17 − 21.17 | 0.00 |
| Cp (J/(K mol of atoms)) | the expansion's bar | 2 × 12.83/40.66 × 0.21, which is Cp − Cv | 0.13 |
| Vibrational entropy (J/(K mol of atoms)) | supercell, mesh and strain | 28.46 − 28.46 | 0.00 |
| Static bulk modulus (GPa) | supercell, mesh and strain | 41.86 − 41.45 | 0.41 |
| Bulk modulus, quasi-harmonic over volume (GPa) | the fit's range | 36.21 − 36.40 | −0.19 |

A value's bar is the root of the sum of the squares of its changes, and at least one in the last place that is printed.

### The polymorph's values

| At 300 K | Value | Error bar | The bar covers |
| --- | --- | --- | --- |
| Volume expansion, first order (10⁻⁶/K) | 40.7 | ±12.8 | supercell, mesh and strain; the two theories |
| Volume expansion, quasi-harmonic over volume (10⁻⁶/K) | 53.3 | ±12.6 | the two theories; the fit's range |
| Grüneisen parameter, αBV/Cv | 0.73 | ±0.23 | supercell, mesh and strain; the two theories |
| Cp (J/(K mol of atoms)) | 21.17 | ±0.13 | supercell, mesh and strain; the expansion's bar |
| Vibrational entropy (J/(K mol of atoms)) | 28.46 | ±0.01 | supercell, mesh and strain |
| Static bulk modulus (GPa) | 41.4 | ±0.4 | supercell, mesh and strain |
| Bulk modulus, quasi-harmonic over volume (GPa) | 36.4 | ±0.2 | the fit's range |
| Cp (J/(g K)) | 0.314 | ±0.002 | supercell, mesh and strain; the expansion's bar |
| Debye temperature of the hot limit, from the mean square frequency (K) | 695 | not calculated | nothing |

The linear expansion of F1-3 at 300 K, to first order and in 10⁻⁶/K, is:

| Run | Along a | Along b | Along c | Least principal value | Middle | Greatest |
| --- | --- | --- | --- | --- | --- | --- |
| Main | 13.5 | 19.0 | 8.1 | 5.8 | 12.5 | 22.4 |
| Repeated with other settings | 14.6 | 14.9 | 8.3 | 6.0 | 13.1 | 19.3 |

As a test, six supercells were drawn from the harmonic phonons' own distribution of displacements, with zero-point motion. This is the rms force that the harmonic constants miss in them, as a share of the whole, at the first of 100, 300 and 600 K where it passes 40%. The test's supercell is smaller than the phonons', and has harmonic constants of its own. A large share need not shift an element's mean frequency much.

| T (K) | All atoms of F1-3 | O | F | Cd | Pb | Bi |
| --- | --- | --- | --- | --- | --- | --- |
| 100 | 56% | 61% | 22% | 25% | 17% | 22% |

No bar covers anharmonicity beyond the quasi-harmonic level or the functional's error. The potential has no spins, so magnetic order, its heat capacity and its coupling to the lattice are left out. In F1-3 56% of the rms force at 100 K isn't harmonic, so its values at that temperature and above are rough. No separate long-range electric term is added to the phonons, so the splitting of longitudinal from transverse optical modes is missing at Γ and rough near it. Values above room temperature assume that the phase survives.

## Powder patterns and thermal motion of polymorph F1-3

DFT here is VASP in r²SCAN+rVV10.

The phonons here are calculated in the learned interatomic potential that was used for the structure search.

A powder pattern is how a laboratory would recognise the phase. The lines' places follow from the cell by Bragg's law, λ = 2d sin θ, and their strengths from the structure factor F = Σ f·exp(−2π² g·U·g)·exp(2πi g·r), summed over the atoms. Here g is the reciprocal vector of length 1/d, r an atom's place, U its tensor of mean square displacements, and f its scattering strength. For X-rays f starts at the atomic number and falls with sin θ/λ, and for neutrons it's a fixed length, which doesn't grow with the atomic number. Both come from standard tables for neutral, natural atoms. The wavelength is set to λ = 1.5406 Å (copper Kα₁) throughout.

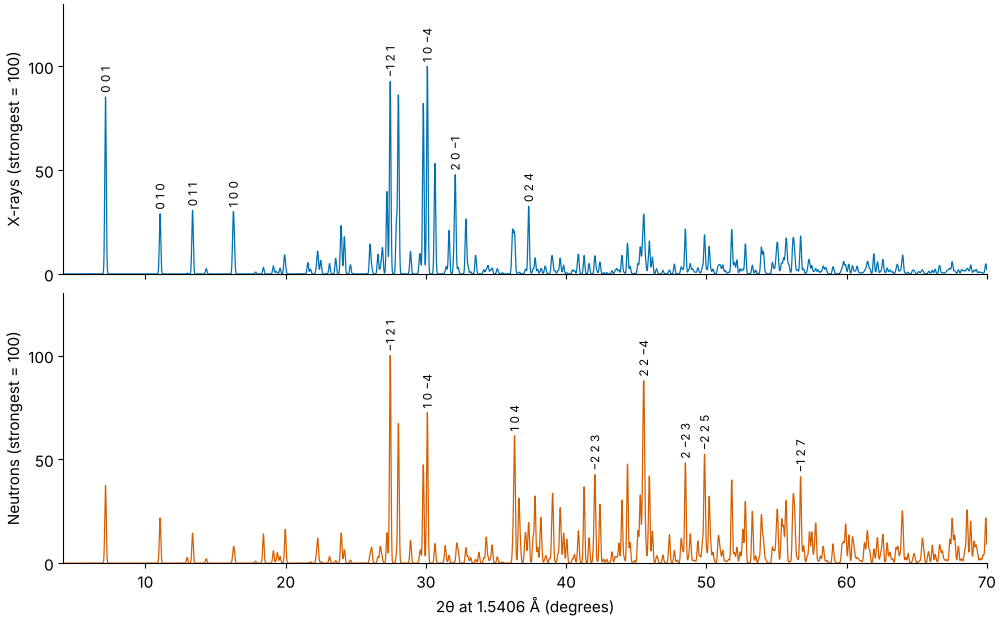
The calculated powder pattern of F1-3, for X-rays (top) and neutrons (bottom). Lines are given a full width of 0.12°, and some strong peaks are labelled, in the conventional cell of F1-3, by the reflection that adds the most at their top.

### Polymorph F1-3

DFT's static cell, in P1, has a = 5.545, b = 7.961 and c = 12.589 Å, with α = 91.6°, β = 102.1° and γ = 91.2°. The thermal strain comes from the learned potential's phonons in twelve strained cells. To first order it is the elastic compliance times Σ E·γ/V, where E is a mode's energy with its zero-point part, γ its Grüneisen tensor and V the volume. At 300 K that gives 0.54%, 0.62% and 0.33% along a, b and c. The cell then has a = 5.575, b = 8.010 and c = 12.630 Å, with α = 91.5°, β = 102.1° and γ = 91.4°, which is 1.5% larger in volume. The fractional coordinates are left as DFT's.

#### Thermal motion

An atom of mass m has U = Σ E·e·e*/(m·ω²), averaged over the mesh's wave vectors and summed over the branches, where E is a mode's energy with its zero-point part and e the atom's part of its eigenvector. These come from the learned potential's harmonic phonons, on a mesh of 12×8×6. A finite mesh misses a little of the longest waves' motion. At 300 K the distinct sites have the following, in Å², with B = 8π²U for the mean.

| Element and Wyckoff letter | x | y | z | Least U | Middle | Greatest | Mean U | B |
| --- | --- | --- | --- | --- | --- | --- | --- | --- |
| O a | 0.6023 | 0.3352 | 0.5628 | 0.0165 | 0.0233 | 0.0937 | 0.0445 | 3.51 |
| O a | 0.7697 | 0.0459 | 0.7389 | 0.0066 | 0.0113 | 0.0389 | 0.0189 | 1.49 |
| O a | 0.8863 | 0.4284 | 0.7791 | 0.0066 | 0.0119 | 0.0262 | 0.0149 | 1.18 |
| O a | 0.8158 | 0.2169 | 0.9403 | 0.0069 | 0.0075 | 0.0238 | 0.0127 | 1.01 |
| O a | 0.1818 | 0.1681 | 0.6016 | 0.0074 | 0.0099 | 0.0263 | 0.0146 | 1.15 |
| O a | 0.2381 | 0.9368 | 0.3834 | 0.0083 | 0.0111 | 0.0188 | 0.0128 | 1.01 |
| O a | 0.2950 | 0.9814 | 0.8104 | 0.0072 | 0.0095 | 0.0143 | 0.0103 | 0.81 |
| O a | 0.3351 | 0.5669 | 0.8029 | 0.0077 | 0.0096 | 0.0200 | 0.0124 | 0.98 |
| O a | 0.2469 | 0.3452 | 0.2414 | 0.0337 | 0.0617 | 0.1035 | 0.0663 | 5.23 |
| O a | 0.8349 | 0.9502 | 0.4910 | 0.0074 | 0.0084 | 0.0265 | 0.0141 | 1.11 |
| O a | 0.0004 | 0.0422 | 0.1121 | 0.0069 | 0.0089 | 0.0124 | 0.0094 | 0.74 |
| O a | 0.4312 | 0.4343 | 0.2576 | 0.0329 | 0.0406 | 0.0891 | 0.0542 | 4.28 |
| O a | 0.8270 | 0.7309 | 0.6652 | 0.0065 | 0.0082 | 0.0124 | 0.0090 | 0.71 |
| O a | 0.4745 | 0.9829 | 0.0629 | 0.0067 | 0.0082 | 0.0121 | 0.0090 | 0.71 |
| O a | 0.9273 | 0.7976 | 0.9270 | 0.0077 | 0.0094 | 0.0126 | 0.0099 | 0.78 |
| O a | 0.2832 | 0.7749 | 0.6244 | 0.0063 | 0.0097 | 0.0110 | 0.0090 | 0.71 |
| O a | 0.3289 | 0.2648 | 0.9513 | 0.0065 | 0.0075 | 0.0195 | 0.0112 | 0.88 |
| O a | 0.5549 | 0.2628 | 0.4750 | 0.0237 | 0.0282 | 0.0489 | 0.0336 | 2.65 |
| F a | 0.6321 | 0.7495 | 0.2400 | 0.0091 | 0.0141 | 0.0280 | 0.0171 | 1.35 |
| F a | 0.0952 | 0.6900 | 0.1957 | 0.0107 | 0.0146 | 0.0213 | 0.0155 | 1.23 |
| F a | 0.2537 | 0.5496 | 0.4453 | 0.0117 | 0.0180 | 0.0266 | 0.0188 | 1.48 |
| F a | 0.5770 | 0.5524 | 0.0190 | 0.0089 | 0.0262 | 0.0471 | 0.0274 | 2.17 |
| F a | 0.6822 | 0.1076 | 0.2806 | 0.0120 | 0.0166 | 0.0334 | 0.0207 | 1.63 |
| F a | 0.7672 | 0.5782 | 0.4574 | 0.0104 | 0.0163 | 0.0210 | 0.0159 | 1.26 |
| Cd a | 0.5930 | 0.7850 | 0.7914 | 0.0062 | 0.0091 | 0.0124 | 0.0092 | 0.73 |
| Cd a | 0.5152 | 0.7742 | 0.5004 | 0.0063 | 0.0099 | 0.0143 | 0.0102 | 0.81 |
| Cd a | 0.9737 | 0.7138 | 0.3576 | 0.0086 | 0.0098 | 0.0331 | 0.0172 | 1.35 |
| Cd a | 0.7701 | 0.7886 | 0.0803 | 0.0079 | 0.0092 | 0.0105 | 0.0092 | 0.73 |
| Cd a | 0.3349 | 0.9381 | 0.2212 | 0.0066 | 0.0074 | 0.0156 | 0.0099 | 0.78 |
| Pb a | 0.1191 | 0.0326 | 0.9502 | 0.0050 | 0.0068 | 0.0076 | 0.0065 | 0.51 |
| Bi a | 0.1476 | 0.5093 | 0.9299 | 0.0070 | 0.0098 | 0.0107 | 0.0092 | 0.72 |
| Bi a | 0.5758 | 0.2583 | 0.7883 | 0.0057 | 0.0084 | 0.0100 | 0.0080 | 0.63 |
| Bi a | 0.0697 | 0.5321 | 0.6452 | 0.0071 | 0.0084 | 0.0110 | 0.0088 | 0.70 |
| Bi a | 0.0308 | 0.1388 | 0.4245 | 0.0069 | 0.0093 | 0.0128 | 0.0097 | 0.76 |
| Bi a | 0.0377 | 0.9570 | 0.6603 | 0.0053 | 0.0067 | 0.0072 | 0.0064 | 0.51 |
| Bi a | 0.6879 | 0.2156 | 0.0904 | 0.0066 | 0.0081 | 0.0098 | 0.0082 | 0.65 |

| T (K) | Mean U of O | Mean U of F | Mean U of Cd | Mean U of Pb | Mean U of Bi |
| --- | --- | --- | --- | --- | --- |
| 0 | 0.0049 | 0.0049 | 0.0016 | 0.0009 | 0.0010 |
| 100 | 0.0084 | 0.0080 | 0.0040 | 0.0023 | 0.0030 |
| 200 | 0.0142 | 0.0134 | 0.0075 | 0.0044 | 0.0056 |
| 300 | 0.0204 | 0.0192 | 0.0111 | 0.0065 | 0.0084 |
| 400 | 0.0267 | 0.0252 | 0.0148 | 0.0086 | 0.0111 |
| 600 | 0.0396 | 0.0374 | 0.0221 | 0.0129 | 0.0167 |
| 900 | 0.0590 | 0.0558 | 0.0331 | 0.0193 | 0.0250 |

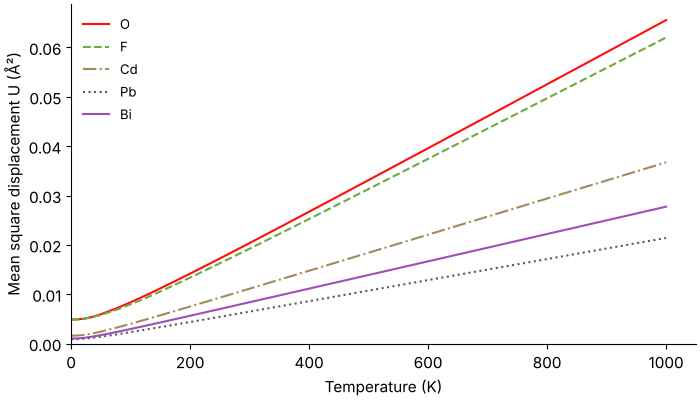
The harmonic mean square displacement along one direction in F1-3, averaged over directions and over each element's atoms. What remains at 0 K is zero-point motion.

#### The strongest X-ray line, worked through

For 1 0 −4, d = 2.9661 Å, so 2θ = 30.11° and sin θ/λ = 0.1686 per Å. Each element's sum is over its atoms in the calculated cell of 36, and holds their phases and thermal factors.

| Element | f (electrons) | Sum, real part | Imaginary part |
| --- | --- | --- | --- |
| O | 6.16 | 0.841 | −0.477 |
| F | 7.25 | −2.660 | −0.527 |
| Cd | 40.81 | −4.649 | 0.701 |
| Pb | 72.08 | −0.411 | 0.896 |
| Bi | 72.78 | −4.445 | 3.277 |

Adding f times each sum gives |F| = 644.8 electrons. The line's strength is |F|² times the number of equivalent reflections, 2, times the Lorentz and polarisation factor (1 + cos²2θ)/(sin²θ·cos θ) = 26.8. Neutrons have the same form without the factor 1 + cos²2θ.

#### Lines

From 2θ = 3.1° to 70°, 371 distinct reflections reach 1% of the strongest for X-rays or for neutrons. These are the 150 strongest. Reflections that overlap are listed apart.

| h k l | d (Å) | 2θ (°) | Equivalents | X-ray F (electrons) | X-ray strength (strongest = 100) | Neutron F (fm) | Neutron strength (strongest = 100) |
| --- | --- | --- | --- | --- | --- | --- | --- |
| 0 0 1 | 12.3429 | 7.16 | 2 | 136.9 | 85.7 | 14.5 | 37.5 |
| 0 1 0 | 8.0034 | 11.05 | 2 | 123.6 | 29.2 | 17.0 | 21.8 |
| 0 1 1 | 6.6204 | 13.36 | 2 | 154.1 | 30.8 | 16.7 | 14.4 |
| 1 0 0 | 5.4481 | 16.26 | 2 | 165.0 | 23.7 | 11.9 | 5.0 |
| 1 0 −1 | 5.4238 | 16.33 | 2 | 129.0 | 14.3 | 12.5 | 5.5 |
| 0 1 2 | 4.8142 | 18.41 | 2 | 69.2 | 3.2 | 22.7 | 14.1 |
| 1 0 1 | 4.6366 | 19.13 | 2 | 79.4 | 3.9 | 15.3 | 6.0 |
| 1 1 −1 | 4.4562 | 19.91 | 2 | 111.9 | 7.2 | 4.3 | 0.4 |
| 1 1 0 | 4.4413 | 19.98 | 2 | 84.3 | 4.0 | 26.2 | 16.1 |
| 0 0 3 | 4.1143 | 21.58 | 2 | 106.6 | 5.5 | 2.1 | 0.1 |
| −1 1 2 | 3.9866 | 22.28 | 2 | 136.5 | 8.5 | 21.9 | 9.1 |
| 1 1 1 | 3.9479 | 22.50 | 2 | 121.5 | 6.6 | 6.5 | 0.8 |
| 0 2 1 | 3.7718 | 23.57 | 2 | 137.1 | 7.6 | 8.5 | 1.2 |
| 1 0 2 | 3.7147 | 23.94 | 2 | 203.5 | 16.2 | 21.1 | 7.3 |
| 0 1 −3 | 3.7071 | 23.99 | 2 | 160.2 | 10.0 | 23.4 | 9.0 |
| 1 0 −3 | 3.6765 | 24.19 | 2 | 217.0 | 18.0 | 19.9 | 6.4 |
| 1 −1 2 | 3.4218 | 26.02 | 2 | 208.3 | 14.2 | 16.6 | 3.9 |
| 0 2 −2 | 3.4071 | 26.13 | 2 | 101.2 | 3.3 | 22.9 | 7.3 |
| 1 1 −3 | 3.3507 | 26.58 | 2 | 174.7 | 9.6 | 14.9 | 3.0 |
| −1 1 3 | 3.3311 | 26.74 | 2 | 79.3 | 1.9 | 23.5 | 7.4 |
| 0 2 2 | 3.3102 | 26.91 | 2 | 188.8 | 10.9 | 7.5 | 0.7 |
| 1 −2 0 | 3.2729 | 27.22 | 2 | 365.9 | 39.9 | 33.7 | 14.7 |
| −1 2 1 | 3.2456 | 27.46 | 2 | 564.4 | 93.2 | 88.7 | 100.0 |
| 1 2 −1 | 3.1952 | 27.90 | 2 | 292.9 | 24.3 | 17.1 | 3.6 |
| 1 2 0 | 3.1794 | 28.04 | 2 | 555.0 | 86.2 | 74.2 | 67.2 |
| 1 −2 1 | 3.0876 | 28.89 | 2 | 145.2 | 5.5 | 14.6 | 2.5 |
| 0 0 4 | 3.0857 | 28.91 | 2 | 144.9 | 5.5 | 27.4 | 8.7 |
| −1 2 2 | 3.0200 | 29.55 | 2 | 173.3 | 7.5 | 15.0 | 2.5 |
| 1 0 3 | 2.9941 | 29.82 | 2 | 580.2 | 82.6 | 66.0 | 47.4 |
| 1 0 −4 | 2.9661 | 30.11 | 2 | 644.8 | 100.0 | 82.0 | 71.8 |
| 0 2 −3 | 2.9150 | 30.65 | 2 | 477.1 | 52.7 | 29.1 | 8.7 |
| 0 1 4 | 2.8491 | 31.37 | 2 | 56.9 | 0.7 | 28.6 | 8.1 |
| 0 2 3 | 2.8244 | 31.65 | 2 | 312.3 | 21.1 | 19.7 | 3.8 |
| 1 1 −4 | 2.7938 | 32.01 | 2 | 213.3 | 9.6 | 6.9 | 0.5 |
| 2 0 −1 | 2.7863 | 32.10 | 2 | 467.2 | 45.7 | 1.1 | 0.0 |
| 1 −2 2 | 2.7781 | 32.20 | 2 | 62.5 | 0.8 | 31.3 | 9.2 |
| 2 0 0 | 2.7240 | 32.85 | 2 | 363.1 | 26.3 | 28.4 | 7.3 |
| 1 2 2 | 2.6701 | 33.54 | 2 | 169.8 | 5.5 | 11.4 | 1.1 |
| 2 1 −1 | 2.6121 | 34.30 | 2 | 111.1 | 2.2 | 38.6 | 12.4 |
| −2 1 2 | 2.5813 | 34.72 | 2 | 125.9 | 2.8 | 32.6 | 8.7 |
| 0 2 −4 | 2.4818 | 36.16 | 2 | 298.7 | 14.4 | 11.0 | 0.9 |
| 0 3 −2 | 2.4775 | 36.23 | 2 | 268.4 | 11.6 | 42.2 | 13.5 |
| 1 0 4 | 2.4711 | 36.33 | 2 | 328.4 | 17.3 | 85.5 | 55.1 |
| 1 0 −5 | 2.4508 | 36.64 | 2 | 72.1 | 0.8 | 61.3 | 27.9 |
| 1 −2 3 | 2.4443 | 36.74 | 2 | 42.5 | 0.3 | 33.4 | 8.2 |
| 0 3 2 | 2.4211 | 37.10 | 2 | 110.1 | 1.9 | 36.5 | 9.7 |
| −1 3 1 | 2.4095 | 37.29 | 2 | 69.5 | 0.7 | 28.8 | 6.0 |
| 0 2 4 | 2.4071 | 37.33 | 2 | 428.9 | 27.7 | 30.3 | 6.6 |
| 1 −1 4 | 2.3876 | 37.64 | 2 | 130.2 | 2.5 | 41.2 | 12.0 |
| 0 1 −5 | 2.3802 | 37.76 | 2 | 7.9 | 0.0 | 37.2 | 9.7 |
| 1 3 −1 | 2.3785 | 37.79 | 2 | 230.3 | 7.8 | 57.8 | 23.4 |
| 1 3 0 | 2.3677 | 37.97 | 2 | 101.7 | 1.5 | 32.8 | 7.5 |
| 1 1 −5 | 2.3551 | 38.18 | 2 | 99.9 | 1.4 | 52.4 | 18.9 |
| 1 −3 1 | 2.3510 | 38.25 | 2 | 101.9 | 1.5 | 30.3 | 6.3 |
| −1 3 2 | 2.3089 | 38.98 | 2 | 225.4 | 7.0 | 40.3 | 10.8 |
| 1 3 −2 | 2.3047 | 39.05 | 2 | 175.6 | 4.2 | 66.5 | 29.2 |
| 1 3 1 | 2.2755 | 39.57 | 2 | 235.9 | 7.4 | 61.5 | 24.4 |
| 0 3 −3 | 2.2714 | 39.65 | 2 | 78.3 | 0.8 | 31.1 | 6.2 |
| 2 2 −1 | 2.2614 | 39.83 | 2 | 86.0 | 1.0 | 40.8 | 10.6 |
| 2 −1 2 | 2.2495 | 40.05 | 2 | 64.5 | 0.5 | 42.7 | 11.5 |
| 2 1 −4 | 2.2058 | 40.88 | 2 | 198.4 | 4.9 | 35.9 | 7.8 |
| 2 −2 1 | 2.1851 | 41.28 | 2 | 271.7 | 8.9 | 78.4 | 36.8 |
| 1 3 −3 | 2.1672 | 41.64 | 2 | 206.3 | 5.0 | 45.5 | 12.2 |
| −1 3 3 | 2.1513 | 41.96 | 2 | 47.4 | 0.3 | 34.4 | 6.9 |
| −2 2 3 | 2.1468 | 42.06 | 2 | 275.0 | 8.7 | 84.5 | 41.3 |
| 2 2 −3 | 2.1298 | 42.41 | 2 | 218.8 | 5.4 | 67.5 | 26.0 |
| 1 0 5 | 2.0893 | 43.27 | 2 | 120.0 | 1.6 | 31.5 | 5.5 |
| 1 2 4 | 2.0668 | 43.77 | 2 | 133.6 | 1.9 | 41.8 | 9.4 |
| 0 0 6 | 2.0572 | 43.98 | 2 | 281.1 | 8.3 | 75.0 | 30.1 |
| 2 −2 2 | 2.0396 | 44.38 | 2 | 368.7 | 13.9 | 92.4 | 45.0 |
| 2 −1 3 | 2.0315 | 44.57 | 2 | 172.0 | 3.0 | 40.4 | 8.5 |
| 0 1 −6 | 2.0077 | 45.12 | 2 | 225.5 | 5.0 | 54.7 | 15.3 |
| 0 4 0 | 2.0008 | 45.29 | 2 | 340.7 | 11.4 | 74.9 | 28.6 |
| −2 2 4 | 1.9933 | 45.47 | 2 | 347.9 | 11.7 | 71.1 | 25.5 |
| 2 1 3 | 1.9931 | 45.47 | 2 | 126.8 | 1.6 | 39.0 | 7.7 |
| −2 1 5 | 1.9910 | 45.52 | 2 | 164.2 | 2.6 | 58.4 | 17.2 |
| 2 2 −4 | 1.9897 | 45.55 | 2 | 474.5 | 21.8 | 109.5 | 60.3 |
| 0 4 −1 | 1.9850 | 45.67 | 2 | 237.5 | 5.4 | 47.8 | 11.4 |
| 0 1 6 | 1.9774 | 45.85 | 2 | 180.1 | 3.1 | 38.0 | 7.2 |
| 2 2 2 | 1.9739 | 45.94 | 2 | 397.0 | 14.9 | 89.7 | 39.9 |
| 0 4 1 | 1.9653 | 46.15 | 2 | 292.9 | 8.0 | 55.9 | 15.4 |
| −2 3 2 | 1.9176 | 47.37 | 2 | 144.5 | 1.8 | 53.6 | 13.5 |
| 2 3 −1 | 1.9043 | 47.72 | 2 | 234.4 | 4.8 | 36.3 | 6.1 |
| 0 4 2 | 1.8859 | 48.21 | 2 | 132.0 | 1.5 | 36.7 | 6.1 |
| 2 −3 1 | 1.8762 | 48.48 | 2 | 269.1 | 6.1 | 52.2 | 12.3 |
| 2 −2 3 | 1.8750 | 48.51 | 2 | 439.8 | 16.2 | 91.2 | 37.6 |
| 1 −4 1 | 1.8628 | 48.85 | 2 | 242.6 | 4.9 | 55.2 | 13.6 |
| −2 3 3 | 1.8437 | 49.39 | 2 | 185.1 | 2.8 | 48.8 | 10.5 |
| 2 2 −5 | 1.8323 | 49.72 | 2 | 195.1 | 3.0 | 42.7 | 7.9 |
| 2 3 −3 | 1.8276 | 49.86 | 2 | 199.4 | 3.1 | 58.5 | 14.8 |
| −2 2 5 | 1.8272 | 49.87 | 2 | 383.5 | 11.6 | 76.3 | 25.1 |
| −1 2 6 | 1.8265 | 49.89 | 2 | 230.2 | 4.2 | 50.2 | 10.9 |
| 2 2 3 | 1.8159 | 50.20 | 2 | 377.5 | 11.0 | 84.7 | 30.6 |
| 2 1 4 | 1.7936 | 50.87 | 2 | 96.0 | 0.7 | 37.8 | 6.0 |
| 0 0 7 | 1.7633 | 51.81 | 2 | 457.9 | 15.1 | 89.7 | 32.6 |
| 1 4 −3 | 1.7632 | 51.81 | 2 | 294.0 | 6.2 | 42.8 | 7.4 |
| −1 4 3 | 1.7518 | 52.17 | 2 | 308.6 | 6.8 | 43.6 | 7.6 |
| 2 3 −4 | 1.7384 | 52.60 | 2 | 170.0 | 2.0 | 62.4 | 15.4 |
| 0 1 −7 | 1.7335 | 52.76 | 2 | 229.0 | 3.6 | 56.5 | 12.5 |
| 3 0 −4 | 1.7326 | 52.79 | 2 | 368.8 | 9.4 | 62.2 | 15.2 |
| 2 3 2 | 1.7181 | 53.27 | 2 | 236.4 | 3.8 | 76.2 | 22.5 |
| −3 2 1 | 1.6992 | 53.92 | 2 | 417.4 | 11.5 | 71.6 | 19.5 |
| −3 1 4 | 1.6974 | 53.98 | 2 | 200.5 | 2.6 | 42.1 | 6.7 |
| 1 −4 3 | 1.6949 | 54.06 | 2 | 341.9 | 7.7 | 48.6 | 8.9 |
| 1 −3 5 | 1.6764 | 54.71 | 2 | 290.9 | 5.4 | 43.6 | 7.1 |
| 1 −2 6 | 1.6677 | 55.02 | 2 | 333.3 | 7.0 | 56.4 | 11.7 |
| 3 2 −2 | 1.6663 | 55.07 | 2 | 267.7 | 4.5 | 47.1 | 8.1 |
| −2 2 6 | 1.6656 | 55.10 | 2 | 201.5 | 2.5 | 50.2 | 9.3 |
| −3 2 3 | 1.6578 | 55.38 | 2 | 267.2 | 4.4 | 72.7 | 19.2 |
| 0 3 −6 | 1.6545 | 55.49 | 2 | 216.1 | 2.9 | 61.3 | 13.6 |
| 3 0 2 | 1.6506 | 55.64 | 2 | 334.5 | 6.9 | 60.8 | 13.4 |
| 1 2 −7 | 1.6490 | 55.70 | 2 | 371.4 | 8.4 | 68.9 | 17.1 |
| −1 4 4 | 1.6482 | 55.73 | 2 | 297.9 | 5.4 | 43.2 | 6.7 |
| 3 0 −5 | 1.6365 | 56.16 | 2 | 358.5 | 7.7 | 64.0 | 14.6 |
| 3 2 0 | 1.6351 | 56.21 | 2 | 281.4 | 4.7 | 61.4 | 13.4 |
| 1 4 3 | 1.6339 | 56.26 | 2 | 388.2 | 9.0 | 58.4 | 12.1 |
| 2 3 −5 | 1.6319 | 56.33 | 2 | 235.1 | 3.3 | 54.9 | 10.7 |
| −1 2 7 | 1.6220 | 56.71 | 2 | 369.7 | 8.0 | 78.5 | 21.6 |
| −1 3 6 | 1.6217 | 56.72 | 2 | 169.8 | 1.7 | 43.2 | 6.5 |
| 1 2 6 | 1.6212 | 56.74 | 2 | 376.7 | 8.3 | 61.5 | 13.2 |
| 3 1 2 | 1.6052 | 57.36 | 2 | 231.1 | 3.1 | 56.4 | 11.0 |
| 3 1 −5 | 1.6013 | 57.51 | 2 | 196.2 | 2.2 | 45.0 | 6.9 |
| 0 5 0 | 1.6007 | 57.53 | 2 | 150.8 | 1.3 | 49.8 | 8.5 |
| 0 5 −1 | 1.5938 | 57.80 | 2 | 208.8 | 2.5 | 71.7 | 17.5 |
| 0 5 1 | 1.5810 | 58.32 | 2 | 226.9 | 2.8 | 42.5 | 6.1 |
| 1 −1 7 | 1.5638 | 59.02 | 2 | 202.3 | 2.2 | 47.0 | 7.3 |
| −1 5 1 | 1.5421 | 59.94 | 2 | 205.6 | 2.2 | 59.1 | 11.2 |
| −1 4 5 | 1.5367 | 60.17 | 2 | 202.8 | 2.1 | 57.2 | 10.5 |
| 1 −5 1 | 1.5310 | 60.42 | 2 | 253.5 | 3.3 | 58.3 | 10.8 |
| 3 2 −5 | 1.5113 | 61.29 | 2 | 80.9 | 0.3 | 46.6 | 6.8 |
| 3 1 3 | 1.5069 | 61.48 | 2 | 149.6 | 1.1 | 48.1 | 7.2 |
| 2 0 6 | 1.4970 | 61.93 | 2 | 385.6 | 7.2 | 30.5 | 2.9 |
| 1 −2 7 | 1.4909 | 62.22 | 2 | 322.2 | 5.0 | 50.1 | 7.6 |
| 3 −3 1 | 1.4831 | 62.58 | 2 | 126.7 | 0.8 | 47.3 | 6.7 |
| 2 0 −8 | 1.4830 | 62.59 | 2 | 351.9 | 5.8 | 40.0 | 4.8 |
| 1 2 −8 | 1.4765 | 62.89 | 2 | 238.5 | 2.7 | 53.5 | 8.6 |
| −1 5 3 | 1.4635 | 63.52 | 2 | 169.9 | 1.3 | 48.7 | 7.0 |
| 1 4 −6 | 1.4549 | 63.94 | 2 | 141.8 | 0.9 | 52.2 | 8.0 |
| 1 2 7 | 1.4535 | 64.01 | 2 | 321.3 | 4.6 | 64.4 | 12.1 |
| −1 4 6 | 1.4257 | 65.41 | 2 | 163.3 | 1.1 | 56.9 | 9.2 |
| 0 4 6 | 1.4122 | 66.11 | 2 | 203.1 | 1.7 | 55.6 | 8.6 |
| 0 5 4 | 1.4029 | 66.61 | 2 | 229.6 | 2.2 | 44.1 | 5.4 |
| 2 −4 4 | 1.3890 | 67.36 | 2 | 168.5 | 1.1 | 56.3 | 8.6 |
| 4 0 −1 | 1.3860 | 67.53 | 2 | 380.4 | 5.8 | 85.4 | 19.7 |
| 4 0 −3 | 1.3828 | 67.71 | 2 | 164.3 | 1.1 | 64.0 | 11.0 |
| 4 1 −2 | 1.3670 | 68.60 | 2 | 217.6 | 1.8 | 90.6 | 21.8 |
| 0 5 −5 | 1.3628 | 68.83 | 2 | 279.5 | 3.0 | 75.1 | 14.9 |
| 4 0 0 | 1.3620 | 68.88 | 2 | 176.7 | 1.2 | 50.9 | 6.8 |
| 4 0 −4 | 1.3559 | 69.23 | 2 | 153.6 | 0.9 | 54.0 | 7.6 |
| 0 4 −7 | 1.3441 | 69.93 | 2 | 311.8 | 3.6 | 76.5 | 15.1 |

### Limits

As a test, six supercells were drawn from the harmonic phonons' own distribution of displacements, with zero-point motion. This is the rms force that the harmonic constants miss in them, as a share of the whole, at the first of 100, 300 and 600 K where it passes 40%. The test's supercell is smaller than the phonons', and has harmonic constants of its own. A large share need not shift an element's mean frequency much.

| T (K) | All atoms of F1-3 | O | F | Cd | Pb | Bi |
| --- | --- | --- | --- | --- | --- | --- |
| 100 | 56% | 61% | 22% | 25% | 17% | 22% |

Texture, absorption, anomalous scattering and diffuse scattering are left out. The neutron pattern is the nuclei's alone, with no magnetic lines. Neutrons are strongly absorbed by natural Cd, and that absorption is left out. In F1-3 56% of the rms force at 100 K isn't harmonic, so its values at that temperature and above are rough. No separate long-range electric term is added to the phonons, so the splitting of longitudinal from transverse optical modes is missing at Γ and rough near it.

DFT did not finish relaxing F1-3, so its peaks' angles, and their shifts in the learned potential's cell, are for a cell that isn't at DFT's minimum.

## Local structure and the atoms' vibrations of polymorph F1-3

The phonons here are calculated in the learned interatomic potential that was used for the structure search.

Total scattering and X-ray absorption fine structure see distances between atoms, blurred by vibration. Neighbours tend to move together, so the blur is less than their separate motions would give. For two atoms joined by the unit vector d, the mean square relative displacement is σ² = d·U₁·d + d·U₂·d − 2⟨(d·u₁)(d·u₂)⟩, where U is an atom's own mean square displacement and the last term is summed over all the phonons with their phases.

### Polymorph F1-3

The phonons are the learned potential's, from a supercell of 2520 atoms and a mesh of 12×8×6 wave vectors. Distances are those of its static structure, with no thermal expansion.

#### Near contacts

Each row is a set of contacts that symmetry makes equal, in the first shell of its two elements. Two elements are listed if their shortest distance is within 1.25 times the larger of their nearest-neighbour distances. A shell ends at the widest gap in their distances that begins within 1.35 times the shortest. σ² is in Å². The last column is the share of the two atoms' separate motion at 300 K that their moving together removes.

| Pair | Length (Å) | In the primitive cell | σ² at 20 K | σ² at 100 K | σ² at 200 K | σ² at 300 K | σ² at 450 K | σ² at 600 K | Correlation |
| --- | --- | --- | --- | --- | --- | --- | --- | --- | --- |
| O–O | 1.204 | 1 | 0.0013 | 0.0013 | 0.0013 | 0.0013 | 0.0013 | 0.0014 | 98% |
| O–O | 1.206 | 1 | 0.0013 | 0.0013 | 0.0013 | 0.0013 | 0.0013 | 0.0014 | 99% |
| O–F | 2.649 | 1 | 0.0084 | 0.0103 | 0.0153 | 0.0212 | 0.0306 | 0.0402 | 41% |
| O–F | 2.709 | 1 | 0.0052 | 0.0060 | 0.0078 | 0.0102 | 0.0141 | 0.0183 | 41% |
| O–F | 2.755 | 1 | 0.0104 | 0.0146 | 0.0239 | 0.0343 | 0.0503 | 0.0665 | 41% |
| O–F | 2.767 | 1 | 0.0069 | 0.0082 | 0.0119 | 0.0162 | 0.0230 | 0.0301 | 50% |
| O–F | 2.774 | 1 | 0.0106 | 0.0139 | 0.0222 | 0.0315 | 0.0460 | 0.0607 | 33% |
| O–F | 2.791 | 1 | 0.0118 | 0.0167 | 0.0275 | 0.0394 | 0.0578 | 0.0765 | 29% |
| O–F | 2.794 | 1 | 0.0105 | 0.0142 | 0.0228 | 0.0324 | 0.0474 | 0.0626 | 30% |
| O–F | 2.810 | 1 | 0.0070 | 0.0082 | 0.0115 | 0.0155 | 0.0221 | 0.0289 | 48% |
| O–F | 2.837 | 1 | 0.0133 | 0.0226 | 0.0396 | 0.0576 | 0.0851 | 0.1129 | 26% |
| O–F | 2.846 | 1 | 0.0071 | 0.0087 | 0.0126 | 0.0172 | 0.0246 | 0.0322 | 43% |
| O–F | 2.896 | 1 | 0.0067 | 0.0078 | 0.0107 | 0.0144 | 0.0204 | 0.0267 | 41% |
| O–F | 2.906 | 1 | 0.0057 | 0.0066 | 0.0089 | 0.0117 | 0.0164 | 0.0213 | 40% |
| O–F | 2.924 | 1 | 0.0135 | 0.0207 | 0.0355 | 0.0514 | 0.0759 | 0.1005 | 27% |
| O–F | 2.926 | 1 | 0.0071 | 0.0086 | 0.0124 | 0.0169 | 0.0242 | 0.0316 | 52% |
| O–F | 2.942 | 1 | 0.0111 | 0.0169 | 0.0285 | 0.0412 | 0.0607 | 0.0803 | 25% |
| O–F | 2.983 | 1 | 0.0062 | 0.0073 | 0.0100 | 0.0133 | 0.0188 | 0.0245 | 63% |
| O–F | 2.994 | 1 | 0.0169 | 0.0284 | 0.0505 | 0.0738 | 0.1094 | 0.1453 | 12% |
| O–F | 2.997 | 1 | 0.0063 | 0.0074 | 0.0102 | 0.0137 | 0.0193 | 0.0252 | 45% |
| O–F | 3.006 | 1 | 0.0073 | 0.0092 | 0.0136 | 0.0187 | 0.0268 | 0.0352 | 27% |
| O–F | 3.020 | 1 | 0.0145 | 0.0211 | 0.0359 | 0.0519 | 0.0766 | 0.1015 | 24% |
| O–F | 3.075 | 1 | 0.0175 | 0.0316 | 0.0570 | 0.0836 | 0.1241 | 0.1649 | 14% |
| O–F | 3.084 | 1 | 0.0175 | 0.0301 | 0.0538 | 0.0788 | 0.1170 | 0.1554 | 27% |
| O–F | 3.118 | 1 | 0.0084 | 0.0106 | 0.0161 | 0.0224 | 0.0324 | 0.0427 | 28% |
| O–F | 3.123 | 1 | 0.0061 | 0.0073 | 0.0102 | 0.0136 | 0.0193 | 0.0251 | 63% |
| O–F | 3.124 | 1 | 0.0182 | 0.0367 | 0.0676 | 0.0996 | 0.1482 | 0.1970 | 5% |
| O–F | 3.133 | 1 | 0.0074 | 0.0100 | 0.0155 | 0.0216 | 0.0312 | 0.0410 | 32% |
| Cd–O | 2.206 | 1 | 0.0029 | 0.0032 | 0.0040 | 0.0050 | 0.0069 | 0.0088 | 66% |
| Cd–O | 2.220 | 1 | 0.0034 | 0.0035 | 0.0043 | 0.0055 | 0.0075 | 0.0096 | 67% |
| Cd–O | 2.232 | 1 | 0.0028 | 0.0033 | 0.0044 | 0.0058 | 0.0080 | 0.0103 | 63% |
| Cd–O | 2.233 | 1 | 0.0032 | 0.0034 | 0.0042 | 0.0054 | 0.0073 | 0.0094 | 66% |
| Cd–O | 2.242 | 1 | 0.0030 | 0.0034 | 0.0044 | 0.0057 | 0.0078 | 0.0101 | 62% |
| Cd–O | 2.243 | 1 | 0.0035 | 0.0037 | 0.0046 | 0.0058 | 0.0080 | 0.0103 | 83% |
| Cd–O | 2.256 | 1 | 0.0032 | 0.0036 | 0.0047 | 0.0061 | 0.0084 | 0.0109 | 64% |
| Cd–O | 2.256 | 1 | 0.0036 | 0.0039 | 0.0049 | 0.0063 | 0.0087 | 0.0113 | 68% |
| Cd–O | 2.263 | 1 | 0.0032 | 0.0036 | 0.0047 | 0.0061 | 0.0084 | 0.0108 | 66% |
| Cd–O | 2.295 | 1 | 0.0033 | 0.0038 | 0.0052 | 0.0068 | 0.0095 | 0.0123 | 59% |
| Cd–O | 2.330 | 1 | 0.0040 | 0.0047 | 0.0066 | 0.0089 | 0.0126 | 0.0165 | 60% |
| Cd–O | 2.345 | 1 | 0.0040 | 0.0048 | 0.0067 | 0.0090 | 0.0128 | 0.0167 | 58% |
| Cd–O | 2.350 | 1 | 0.0042 | 0.0048 | 0.0065 | 0.0087 | 0.0124 | 0.0161 | 47% |
| Cd–O | 2.370 | 1 | 0.0047 | 0.0054 | 0.0076 | 0.0103 | 0.0147 | 0.0192 | 50% |
| Cd–O | 2.393 | 1 | 0.0045 | 0.0054 | 0.0076 | 0.0103 | 0.0147 | 0.0192 | 45% |
| Cd–O | 2.426 | 1 | 0.0048 | 0.0059 | 0.0086 | 0.0118 | 0.0169 | 0.0222 | 44% |
| Cd–O | 2.510 | 1 | 0.0056 | 0.0076 | 0.0118 | 0.0167 | 0.0243 | 0.0320 | 22% |
| Cd–O | 2.893 | 1 | 0.0111 | 0.0257 | 0.0479 | 0.0707 | 0.1053 | 0.1400 | −22% |
| Pb–O | 2.081 | 1 | 0.0023 | 0.0024 | 0.0026 | 0.0030 | 0.0038 | 0.0048 | 78% |
| Pb–O | 2.139 | 1 | 0.0025 | 0.0027 | 0.0032 | 0.0039 | 0.0052 | 0.0066 | 69% |
| Pb–O | 2.196 | 1 | 0.0026 | 0.0029 | 0.0035 | 0.0044 | 0.0059 | 0.0075 | 68% |
| Pb–O | 2.198 | 1 | 0.0028 | 0.0030 | 0.0037 | 0.0046 | 0.0063 | 0.0080 | 67% |
| Pb–O | 2.219 | 1 | 0.0028 | 0.0031 | 0.0038 | 0.0048 | 0.0066 | 0.0085 | 69% |
| Pb–O | 2.250 | 1 | 0.0034 | 0.0038 | 0.0050 | 0.0065 | 0.0090 | 0.0117 | 58% |
| Bi–O | 2.046 | 1 | 0.0021 | 0.0022 | 0.0023 | 0.0026 | 0.0033 | 0.0041 | 80% |
| Bi–O | 2.060 | 1 | 0.0021 | 0.0021 | 0.0024 | 0.0028 | 0.0035 | 0.0044 | 78% |
| Bi–O | 2.091 | 1 | 0.0022 | 0.0023 | 0.0025 | 0.0028 | 0.0036 | 0.0045 | 89% |
| Bi–O | 2.091 | 1 | 0.0023 | 0.0024 | 0.0026 | 0.0031 | 0.0040 | 0.0050 | 79% |
| Bi–O | 2.092 | 1 | 0.0021 | 0.0022 | 0.0025 | 0.0029 | 0.0038 | 0.0047 | 81% |
| Bi–O | 2.102 | 1 | 0.0023 | 0.0024 | 0.0027 | 0.0032 | 0.0042 | 0.0053 | 78% |
| Bi–O | 2.103 | 1 | 0.0021 | 0.0022 | 0.0025 | 0.0030 | 0.0039 | 0.0048 | 80% |
| Bi–O | 2.114 | 1 | 0.0023 | 0.0024 | 0.0027 | 0.0032 | 0.0041 | 0.0052 | 84% |
| Bi–O | 2.115 | 1 | 0.0024 | 0.0025 | 0.0029 | 0.0034 | 0.0044 | 0.0056 | 75% |
| Bi–O | 2.119 | 1 | 0.0023 | 0.0024 | 0.0027 | 0.0032 | 0.0041 | 0.0052 | 79% |
| Bi–O | 2.126 | 1 | 0.0024 | 0.0025 | 0.0028 | 0.0033 | 0.0043 | 0.0054 | 81% |
| Bi–O | 2.131 | 1 | 0.0023 | 0.0026 | 0.0032 | 0.0039 | 0.0053 | 0.0067 | 74% |
| Bi–O | 2.143 | 1 | 0.0024 | 0.0025 | 0.0030 | 0.0036 | 0.0047 | 0.0060 | 76% |
| Bi–O | 2.160 | 1 | 0.0026 | 0.0030 | 0.0038 | 0.0048 | 0.0065 | 0.0084 | 68% |
| Bi–O | 2.160 | 1 | 0.0026 | 0.0029 | 0.0035 | 0.0044 | 0.0060 | 0.0077 | 68% |
| Bi–O | 2.163 | 1 | 0.0028 | 0.0029 | 0.0035 | 0.0043 | 0.0057 | 0.0073 | 73% |
| Bi–O | 2.176 | 1 | 0.0027 | 0.0032 | 0.0041 | 0.0053 | 0.0072 | 0.0093 | 67% |
| Bi–O | 2.181 | 1 | 0.0027 | 0.0029 | 0.0035 | 0.0043 | 0.0058 | 0.0075 | 77% |
| Bi–O | 2.193 | 1 | 0.0029 | 0.0032 | 0.0040 | 0.0050 | 0.0069 | 0.0088 | 78% |
| Bi–O | 2.193 | 1 | 0.0029 | 0.0031 | 0.0038 | 0.0048 | 0.0064 | 0.0083 | 74% |
| Bi–O | 2.256 | 1 | 0.0032 | 0.0036 | 0.0047 | 0.0062 | 0.0086 | 0.0111 | 65% |
| Bi–O | 2.305 | 1 | 0.0033 | 0.0041 | 0.0057 | 0.0077 | 0.0108 | 0.0141 | 61% |
| Bi–O | 2.436 | 1 | 0.0045 | 0.0061 | 0.0094 | 0.0132 | 0.0190 | 0.0250 | 32% |
| Cd–F | 2.137 | 1 | 0.0028 | 0.0029 | 0.0034 | 0.0043 | 0.0058 | 0.0074 | 79% |
| Cd–F | 2.157 | 1 | 0.0030 | 0.0032 | 0.0038 | 0.0049 | 0.0067 | 0.0086 | 82% |
| Cd–F | 2.159 | 1 | 0.0029 | 0.0030 | 0.0036 | 0.0046 | 0.0063 | 0.0080 | 77% |
| Cd–F | 2.171 | 1 | 0.0030 | 0.0032 | 0.0039 | 0.0049 | 0.0067 | 0.0086 | 74% |
| Cd–F | 2.212 | 1 | 0.0035 | 0.0038 | 0.0049 | 0.0065 | 0.0091 | 0.0118 | 75% |
| Cd–F | 2.220 | 1 | 0.0033 | 0.0035 | 0.0046 | 0.0059 | 0.0083 | 0.0107 | 74% |
| Cd–F | 2.220 | 1 | 0.0034 | 0.0036 | 0.0045 | 0.0058 | 0.0080 | 0.0104 | 71% |
| Cd–F | 2.246 | 1 | 0.0039 | 0.0043 | 0.0057 | 0.0076 | 0.0108 | 0.0140 | 78% |
| Cd–F | 2.248 | 1 | 0.0040 | 0.0045 | 0.0062 | 0.0083 | 0.0119 | 0.0155 | 69% |
| Cd–F | 2.261 | 1 | 0.0039 | 0.0043 | 0.0059 | 0.0079 | 0.0111 | 0.0145 | 66% |
| Cd–F | 2.307 | 1 | 0.0044 | 0.0049 | 0.0069 | 0.0094 | 0.0134 | 0.0175 | 61% |
| Cd–F | 2.315 | 1 | 0.0045 | 0.0052 | 0.0074 | 0.0101 | 0.0145 | 0.0190 | 66% |
| Bi–F | 2.389 | 1 | 0.0048 | 0.0064 | 0.0100 | 0.0141 | 0.0205 | 0.0270 | 53% |
| Bi–F | 2.407 | 1 | 0.0045 | 0.0055 | 0.0083 | 0.0116 | 0.0167 | 0.0220 | 49% |
| Bi–F | 2.572 | 1 | 0.0058 | 0.0077 | 0.0125 | 0.0178 | 0.0260 | 0.0344 | 27% |
| Bi–F | 2.668 | 1 | 0.0064 | 0.0092 | 0.0153 | 0.0221 | 0.0325 | 0.0430 | 23% |
| Bi–F | 2.927 | 1 | 0.0080 | 0.0134 | 0.0236 | 0.0345 | 0.0511 | 0.0679 | 6% |
| Bi–F | 2.962 | 1 | 0.0072 | 0.0125 | 0.0221 | 0.0323 | 0.0478 | 0.0634 | 6% |

Where a shell is narrow, a measurement sees its thermal σ² and the static variance of its lengths added together. By kind, and split at any gap of over 0.2 Å, these are:

| Pair | Contacts in the primitive cell | Mean length (Å) | Static variance (Å²) | Thermal σ² at 20 K (Å²) | At 300 K | Range of lengths (Å) | Range of σ² at 300 K |
| --- | --- | --- | --- | --- | --- | --- | --- |
| O–O | 2 | 1.205 | 0.0000 | 0.0013 | 0.0013 | 1.204 to 1.206 | 0.0013 to 0.0013 |
| O–F | 26 | 2.922 | 0.0192 | 0.0101 | 0.0347 | 2.649 to 3.133 | 0.0102 to 0.0996 |
| Cd–O from 2.21 Å | 17 | 2.304 | 0.0068 | 0.0038 | 0.0079 | 2.206 to 2.510 | 0.0050 to 0.0167 |
| Cd–O from 2.89 Å | 1 | 2.893 | 0.0000 | 0.0111 | 0.0707 | 2.893 to 2.893 | 0.0707 to 0.0707 |
| Pb–O | 6 | 2.180 | 0.0031 | 0.0027 | 0.0045 | 2.081 to 2.250 | 0.0030 to 0.0065 |
| Bi–O | 23 | 2.155 | 0.0070 | 0.0026 | 0.0044 | 2.046 to 2.436 | 0.0026 to 0.0132 |
| Cd–F | 12 | 2.221 | 0.0031 | 0.0035 | 0.0067 | 2.137 to 2.315 | 0.0043 to 0.0101 |
| Bi–F from 2.39 Å | 4 | 2.509 | 0.0135 | 0.0054 | 0.0164 | 2.389 to 2.668 | 0.0116 to 0.0221 |
| Bi–F from 2.93 Å | 2 | 2.945 | 0.0003 | 0.0076 | 0.0334 | 2.927 to 2.962 | 0.0323 to 0.0345 |

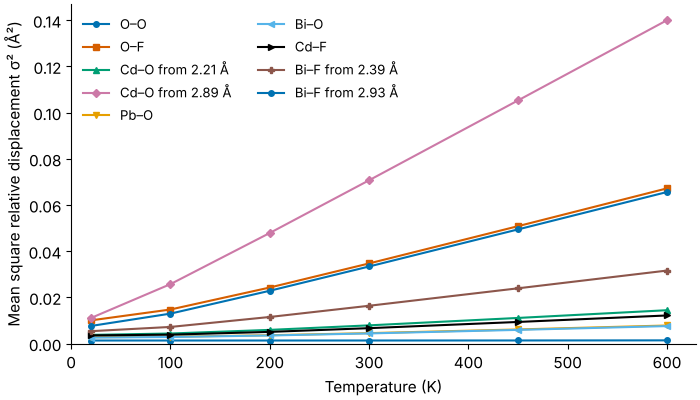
The mean σ² of each kind of near contact in F1-3. A stiff bond has a small value that rises slowly.

#### Pair distribution

Every pair within 13.5 Å adds a Gaussian of variance σ² at its distance. With ρᵢⱼ(r) the pairs of two elements per Å and per atom, each counted from both of its atoms, ρ the atoms per Å³ and w an element's weight, G(r) = Σ wᵢ·wⱼ·ρᵢⱼ(r)/(⟨w⟩²·r) − 4πr·ρ. Here ρ = 1/15.166. For X-rays w is taken as the atomic number, and for neutrons it is the natural element's scattering length in pymatgen's table. At 300 K, in 1/Å²:

| r (Å) | X-rays | neutrons |
| --- | --- | --- |
| 1.20 | −0.91 | −0.12 |
| 1.30 | −1.07 | −1.05 |
| 1.40 | −1.16 | −1.16 |
| 1.50 | −1.24 | −1.24 |
| 1.60 | −1.33 | −1.33 |
| 1.70 | −1.41 | −1.41 |
| 1.80 | −1.49 | −1.49 |
| 1.90 | −1.56 | −1.56 |
| 2.00 | −1.00 | −0.64 |
| 2.10 | 1.51 | 3.29 |
| 2.20 | 1.47 | 3.20 |
| 2.30 | −0.10 | 0.82 |
| 2.40 | −1.15 | −0.70 |
| 2.50 | −1.59 | −1.15 |
| 2.60 | −1.73 | −0.73 |
| 2.70 | −1.71 | 0.02 |
| 2.80 | −1.68 | 0.46 |
| 2.90 | −1.71 | 0.45 |
| 3.00 | −1.81 | 0.13 |
| 3.10 | −1.88 | −0.20 |
| 3.20 | −1.61 | −0.45 |
| 3.30 | 0.46 | −0.23 |
| 3.40 | 2.25 | −0.01 |
| 3.50 | 3.99 | 0.21 |
| 3.60 | 2.44 | −0.26 |
| 3.70 | 2.49 | −0.22 |
| 3.80 | 3.64 | 0.21 |
| 3.90 | 2.46 | 0.16 |
| 4.00 | 2.10 | 0.36 |
| 4.10 | 2.20 | 0.69 |
| 4.20 | 1.81 | 0.71 |
| 4.30 | 0.80 | 0.40 |
| 4.40 | −0.54 | −0.02 |
| 4.50 | −1.38 | −0.21 |
| 4.60 | −1.30 | 0.03 |
| 4.70 | −1.02 | 0.40 |
| 4.80 | −1.08 | 0.41 |
| 4.90 | −1.12 | 0.08 |
| 5.00 | −1.37 | −0.41 |
| 5.10 | −1.97 | −0.85 |
| 5.20 | −2.22 | −0.97 |
| 5.30 | −1.63 | −0.58 |
| 5.40 | −0.03 | 0.26 |
| 5.50 | 1.39 | 0.99 |
| 5.60 | 0.44 | 0.69 |
| 5.70 | −1.32 | −0.10 |
| 5.80 | −1.96 | −0.54 |
| 5.90 | −1.68 | −0.59 |
| 6.00 | −1.04 | −0.50 |
| 6.10 | −0.34 | −0.38 |
| 6.20 | −0.07 | −0.36 |
| 6.30 | 0.06 | −0.41 |
| 6.40 | 0.38 | −0.45 |
| 6.50 | 0.73 | −0.29 |
| 6.60 | 1.02 | 0.06 |
| 6.70 | 1.63 | 0.43 |
| 6.80 | 2.54 | 0.80 |
| 6.90 | 2.59 | 0.93 |
| 7.00 | 1.36 | 0.62 |
| 7.10 | 0.52 | 0.31 |
| 7.20 | 0.80 | 0.34 |
| 7.30 | 1.04 | 0.51 |
| 7.40 | 0.69 | 0.46 |
| 7.50 | −0.15 | 0.07 |
| 7.60 | −1.05 | −0.44 |
| 7.70 | −1.48 | −0.74 |
| 7.80 | −1.21 | −0.65 |
| 7.90 | −0.46 | −0.27 |
| 8.00 | 0.14 | 0.15 |

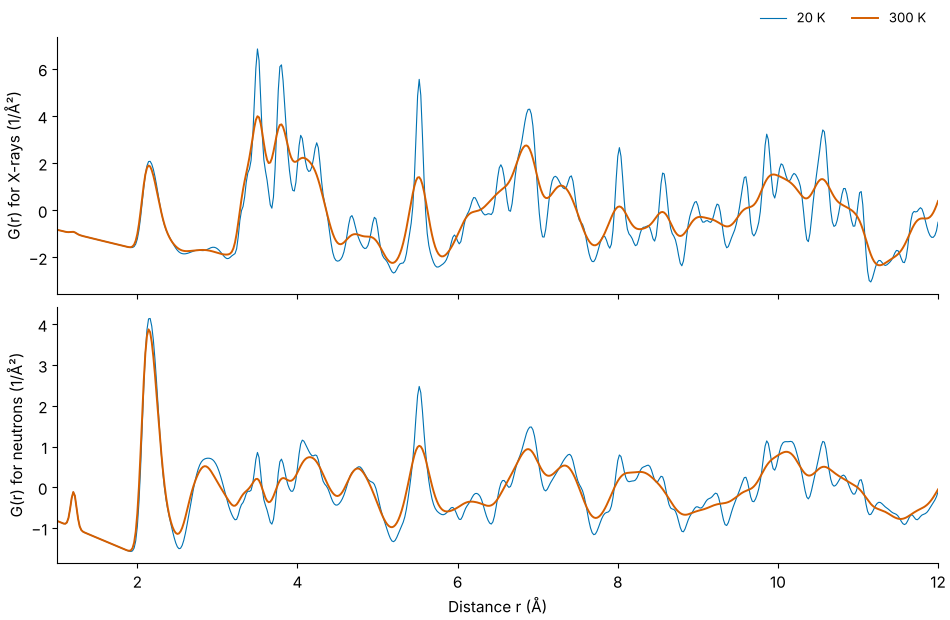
The reduced pair distribution function of F1-3 at 20 and 300 K, weighted for X-rays and for neutrons. The peaks' widths come from harmonic vibration alone, with no instrument's blur.

#### Kinetic energies and isotopes

An atom's kinetic energy K is half of its share of every mode's energy, and its mean force constant is its mass times its mean square angular frequency. K exceeds the classical 3kT/2 by an amount that, when hot, goes as the force constant over the mass, so among one element's sites the stiffest draws the heavy isotopes most. Modes too soft to count elsewhere are given their classical energy here. For a nominal isotope one unit heavier than the element's mean mass m, whether or not it has one, ln β = (K/kT − 3/2)/(m + 1), to first order in the mass. For the first site below at 300 K that is (58.318/25.852 − 1.5)/(16.00 + 1) = 44.46×10⁻³. Between two phases at equilibrium the difference of their 1000 ln β is the vibrational part of the fractionation, per thousand. In the heaviest elements the nucleus's size matters more.

| Element | Atoms | Nearest neighbour (Å) | K at 20 K (meV) | K at 300 K | K at 600 K | Force constant (N/m) | 1000 ln β at 300 K | At 600 K |
| --- | --- | --- | --- | --- | --- | --- | --- | --- |
| O | 1 | 1.204 | 35.274 | 58.318 | 91.037 | 413 | 44.46 | 15.34 |
| O | 1 | 2.060 | 34.507 | 50.775 | 84.073 | 171 | 27.30 | 7.42 |
| O | 1 | 2.160 | 34.252 | 49.815 | 83.432 | 153 | 25.12 | 6.69 |
| O | 1 | 2.103 | 39.511 | 53.183 | 85.351 | 204 | 32.78 | 8.87 |
| O | 1 | 2.046 | 35.234 | 50.563 | 83.857 | 164 | 26.82 | 7.17 |
| O | 1 | 2.091 | 38.208 | 51.427 | 84.272 | 174 | 28.78 | 7.64 |
| O | 1 | 2.091 | 36.509 | 50.723 | 83.910 | 165 | 27.18 | 7.23 |
| O | 1 | 2.114 | 37.305 | 51.406 | 84.300 | 175 | 28.74 | 7.67 |
| O | 1 | 1.206 | 31.261 | 57.386 | 90.563 | 401 | 42.34 | 14.80 |
| O | 1 | 2.092 | 38.134 | 52.235 | 84.804 | 189 | 30.62 | 8.25 |
| O | 1 | 2.176 | 36.581 | 50.556 | 83.807 | 162 | 26.80 | 7.11 |
| O | 1 | 1.206 | 32.501 | 57.676 | 90.730 | 406 | 43.00 | 14.99 |
| O | 1 | 2.115 | 40.378 | 52.981 | 85.170 | 198 | 32.32 | 8.66 |
| O | 1 | 2.126 | 39.334 | 52.072 | 84.627 | 183 | 30.25 | 8.05 |
| O | 1 | 2.081 | 35.812 | 50.179 | 83.593 | 156 | 25.94 | 6.87 |
| O | 1 | 2.102 | 39.375 | 52.204 | 84.723 | 186 | 30.55 | 8.15 |
| O | 1 | 2.139 | 35.272 | 50.297 | 83.701 | 160 | 26.21 | 6.99 |
| O | 1 | 1.204 | 34.935 | 58.021 | 90.859 | 408 | 43.79 | 15.14 |
| F | 1 | 2.159 | 25.382 | 44.996 | 80.782 | 98 | 12.03 | 3.12 |
| F | 1 | 2.220 | 24.802 | 44.354 | 80.423 | 87 | 10.79 | 2.77 |
| F | 1 | 2.157 | 23.185 | 44.065 | 80.286 | 83 | 10.23 | 2.64 |
| F | 1 | 2.171 | 19.534 | 42.957 | 79.718 | 66 | 8.08 | 2.09 |
| F | 1 | 2.261 | 19.245 | 42.452 | 79.443 | 57 | 7.11 | 1.82 |
| F | 1 | 2.137 | 25.180 | 44.945 | 80.754 | 98 | 11.93 | 3.09 |
| Cd | 1 | 2.220 | 11.746 | 40.228 | 78.293 | 132 | 0.49 | 0.13 |
| Cd | 1 | 2.206 | 12.301 | 40.462 | 78.415 | 154 | 0.57 | 0.15 |
| Cd | 1 | 2.137 | 12.318 | 40.808 | 78.600 | 188 | 0.69 | 0.18 |
| Cd | 1 | 2.171 | 12.832 | 40.600 | 78.485 | 167 | 0.62 | 0.16 |
| Cd | 1 | 2.220 | 12.688 | 40.502 | 78.433 | 157 | 0.59 | 0.15 |
| Pb | 1 | 2.081 | 12.600 | 40.707 | 78.551 | 330 | 0.36 | 0.09 |
| Bi | 1 | 2.114 | 10.126 | 40.112 | 78.243 | 230 | 0.25 | 0.06 |
| Bi | 1 | 2.103 | 10.556 | 40.131 | 78.253 | 234 | 0.25 | 0.06 |
| Bi | 1 | 2.119 | 10.532 | 40.159 | 78.266 | 238 | 0.25 | 0.07 |
| Bi | 1 | 2.091 | 10.714 | 40.337 | 78.365 | 272 | 0.29 | 0.07 |
| Bi | 1 | 2.046 | 14.856 | 41.547 | 78.996 | 484 | 0.51 | 0.13 |
| Bi | 1 | 2.126 | 10.625 | 40.214 | 78.297 | 248 | 0.26 | 0.07 |

### Limits

As a test, six supercells were drawn from the harmonic phonons' own distribution of displacements, with zero-point motion. This is the rms force that the harmonic constants miss in them, as a share of the whole, at the first of 100, 300 and 600 K where it passes 40%. The test's supercell is smaller than the phonons', and has harmonic constants of its own. A large share need not shift an element's mean frequency much.

| T (K) | All atoms of F1-3 | O | F | Cd | Pb | Bi |
| --- | --- | --- | --- | --- | --- | --- |
| 100 | 56% | 61% | 22% | 25% | 17% | 22% |

The motion is harmonic, so the peaks are symmetric. These values have no error bar of their own. The potential has no spins, so magnetic order, its heat capacity and its coupling to the lattice are left out. In F1-3 56% of the rms force at 100 K isn't harmonic, so its values at that temperature and above are rough. No separate long-range electric term is added to the phonons, so the splitting of longitudinal from transverse optical modes is missing at Γ and rough near it. A shell ends at the widest gap in its distances that begins within 1.35 times the shortest. For loose contacts a small change of structure can move that end far, so their counts and means can't be compared between polymorphs. The O–F contacts stop at 3.133 Å, and the next is at 3.313 Å. Neutrons are strongly absorbed by natural Cd, and that absorption is left out.

## Optical properties of Cd5Bi6PbO18F6 in polymorph F1-3

It is one ordered structure, in space group P1.

#### Set-up

The cell has 36 atoms, and these vectors in Å, which fix the axes x, y and z and all fractional coordinates: a₁ = (5.5447, 0.0204, 0.0078); a₂ = (-0.2009, 7.9577, -0.0657); a₃ = (-2.6563, -0.3248, 12.3015). The ground state is that of r²SCAN+rVV10 in VASP, at 600 eV on a 3×2×2 mesh, with 328 valence electrons. No Hubbard U is added. The spins are in the lowest collinear order that was found for a cell of 36 atoms, with opposed sublattices.

```
       N       E                     dE             d eps       ncg     rms          rms(c)
DAV:   1     0.737606165293E+04    0.73761E+04   -0.16145E+05  7944   0.286E+03
DAV:   2     0.143148702375E+04   -0.59446E+04   -0.56508E+04  7384   0.113E+03
DAV:   3    -0.357076218012E+03   -0.17886E+04   -0.16778E+04  8784   0.621E+02
DAV:   4    -0.764448727636E+03   -0.40737E+03   -0.38990E+03 11328   0.327E+02
DAV:   5    -0.797761115136E+03   -0.33312E+02   -0.32410E+02 11664   0.112E+02
DAV:   6    -0.799523116006E+03   -0.17620E+01   -0.17358E+01 11688   0.228E+01    0.480E+01
DAV:   7    -0.678535308516E+03    0.12099E+03   -0.26339E+01  9232   0.700E+01    0.406E+01
DAV:   8    -0.671757312954E+03    0.67780E+01   -0.80382E+01 12208   0.527E+01    0.318E+01
DAV:   9    -0.672337906703E+03   -0.58059E+00   -0.11380E+01  9640   0.218E+01    0.225E+01
DAV:  10    -0.673862486084E+03   -0.15246E+01   -0.50488E+00 11152   0.176E+01    0.132E+01
DAV:  11    -0.672718831677E+03    0.11437E+01   -0.24857E+00 10960   0.150E+01    0.356E+00
DAV:  12    -0.672651713838E+03    0.67118E-01   -0.13372E+00 11816   0.668E+00    0.109E+00
DAV:  13    -0.672651700783E+03    0.13054E-04   -0.10235E-01 10712   0.182E+00    0.846E-01
DAV:  14    -0.672651408497E+03    0.29229E-03   -0.11983E-02 10808   0.773E-01    0.283E-01
DAV:  15    -0.672653381869E+03   -0.19734E-02   -0.49155E-03 11232   0.401E-01    0.166E-01
DAV:  16    -0.672653508857E+03   -0.12699E-03   -0.16496E-03 10848   0.321E-01    0.108E-01
DAV:  17    -0.672653632823E+03   -0.12397E-03   -0.37864E-04 10152   0.139E-01    0.413E-02
DAV:  18    -0.672653634853E+03   -0.20299E-05   -0.12152E-04  9168   0.860E-02    0.287E-02
DAV:  19    -0.672653626080E+03    0.87732E-05   -0.43417E-05  5952   0.827E-02
   1 F= -.67265363E+03 E0= -.67265363E+03  d E =-.131981E-21  mag=    -0.0000
```

Its density was then held while many empty bands were found on other meshes. ε₂ is the sum of the squared dipoles of all the vertical transitions at each energy, broadened by Gaussians of 0.1 eV, since tetrahedra need too much memory in so large a cell. This treats electrons and holes as independent, so it has no excitons, no local fields and no transitions that need a phonon. These are the optical run's main settings.

```
ENCUT = 600
NBANDS = 325
ISMEAR = 0
SIGMA = 0.1
ISPIN = 2
METAGGA = R2SCAN
LUSE_VDW = True
BPARAM = 11.95
CPARAM = 0.0093
ICHARG = 11
LOPTICS = True
OMEGAMAX = 120
NEDOS = 12001
CSHIFT = 1e-06
```

#### Convergence

On the 3×2×1 mesh VASP's real part begins with the static tensor:

```
  frequency dependent      REAL DIELECTRIC FUNCTION (independent particle, no local field effects) density-density
     E(ev)        X           Y           Z
    0.000000    4.483254    4.546609    4.311133
```

On the 4×3×2 mesh VASP's real part begins with the static tensor:

```
  frequency dependent      REAL DIELECTRIC FUNCTION (independent particle, no local field effects) density-density
     E(ev)        X           Y           Z
    0.000000    4.489793    4.524759    4.334012
```

| Mesh | Distinct points | Bands | Complete to (eV) | Least direct gap (eV) | ε₁(0) along x | Along y | Along z | Mean |
| --- | --- | --- | --- | --- | --- | --- | --- | --- |
| 3×2×1 | 4 | 328 | 25.68 | 1.040 | 4.482 | 4.546 | 4.310 | 4.446 |
| 4×3×2 | 14 | 336 | 26.35 | 1.039 | 4.489 | 4.524 | 4.333 | 4.449 |

A run is complete up to its top band's lowest level, measured from the valence top. VASP rounds the number of bands up to suit its processors, so two meshes can have unlike numbers. The finer mesh is the one used from here on. As a check, the static limit was also summed directly from the dipoles at the mesh's points, as ε = 1 + (8π e²/V) Σ w r²/ΔE, where r² is the squared dipole as a mean over x, y and z, with e² = 14.400 eV Å, V = 542.88 Å³ and w each point's weight with its spins. That gives 4.449, against 4.450 from VASP. Up to 23 eV, where both runs are complete, this sum is 4.316 on the coarser mesh and 4.309 on the finer. The table shows how this sum and the oscillator strengths build up with the transitions' energy.

| Up to (eV) | ε₁(0) so far | Electrons' worth of strength |
| --- | --- | --- |
| 2 | 1.094 | 0.10 |
| 3 | 1.354 | 0.81 |
| 4 | 1.643 | 2.16 |
| 5 | 1.925 | 4.46 |
| 6 | 2.393 | 10.07 |
| 7 | 2.827 | 17.27 |
| 8 | 3.160 | 24.62 |
| 9 | 3.376 | 30.73 |
| 10 | 3.538 | 36.47 |
| 12 | 3.766 | 47.19 |
| 14 | 3.932 | 58.21 |
| 16 | 4.073 | 70.64 |
| 18 | 4.172 | 81.84 |
| 20 | 4.245 | 92.18 |
| 22 | 4.291 | 100.15 |
| 24 | 4.325 | 107.12 |
| 26 | 4.352 | 113.82 |
| 28 | 4.377 | 121.09 |
| 30 | 4.396 | 127.08 |
| all | 4.449 | 159.93 |

A complete set of bands would give about the cell's 328 electrons, so 168 are missing, all in transitions above 26.35 eV. One electron's strength at the energy ΔE adds (4π e² ħ²/mV)/ΔE² = 2.54 eV²/ΔE² to the static permittivity. So the permittivity here is too low, by at most 168 × 2.54/26.35² = 0.61, and by less as far as those transitions lie higher.

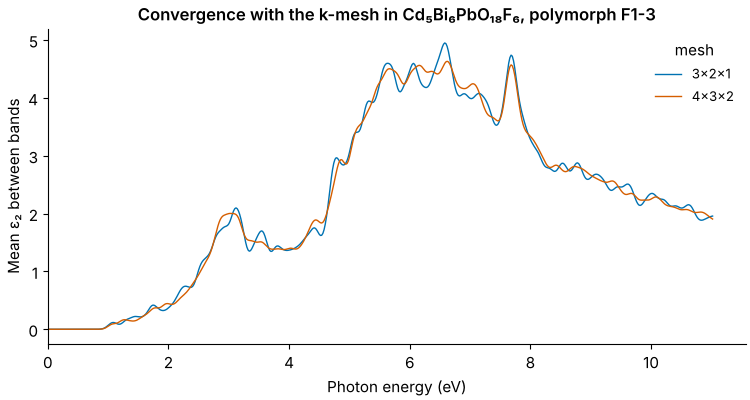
The mean ε₂ of transitions between bands on each k-mesh, as calculated, with no shift and no further smoothing.

#### The gap

The band edges were sought on the finer mesh and in a further run at the held density, at Γ and at the band edges' own points. These are VASP's levels in eV round the gap, where the edges and the least direct gap lie.

```
 spin component 1
 k-point     2 :       0.5000    0.0000    0.5000
  band No.  band energies     occupation
    163       1.7170      1.00000
    164       1.9243      1.00000
    165       3.9142      0.00000
    166       3.9427      0.00000
 spin component 2
 k-point     3 :       0.0000    0.0000    0.0000
  band No.  band energies     occupation
    163       1.7156      1.00000
    164       1.9175      1.00000
    165       2.9572      0.00000
    166       3.4223      0.00000
 spin component 2
 k-point     1 :       0.0000    0.0000    0.5000
  band No.  band energies     occupation
    163       1.7234      1.00000
    164       1.9234      1.00000
    165       2.9620      0.00000
    166       3.4234      0.00000
```

So r²SCAN+rVV10 has the valence top at (0.5, 0, 0.5), spin 1 and the conduction bottom at Γ, spin 2, and its gap is 2.9572 − 1.9243 = 1.033 eV. The least direct gap is 1.039 eV, at (0, 0, 0.5), spin 2.

A semilocal functional tends to make gaps too narrow, so the levels were calculated again in the hybrid HSE06. A gap needs fewer k-points than a spectrum does. It was run at 500 eV on a 3×2×1 mesh, with the band edges' own points added at no weight where the mesh lacks them. r²SCAN was run first with the same settings and no rVV10, to give the starting orbitals and a gap to compare with.

```
 spin component 1
 k-point     1 :       0.0000    0.0000    0.0000
  band No.  band energies     occupation
    163       1.7227      1.00000
    164       1.9273      1.00000
    165       3.8195      0.00000
    166       3.8907      0.00000
 k-point     2 :       0.3333    0.0000    0.0000
  band No.  band energies     occupation
    163       1.7698      1.00000
    164       1.9242      1.00000
    165       3.8990      0.00000
    166       3.9262      0.00000
 k-point     3 :       0.0000    0.5000    0.0000
  band No.  band energies     occupation
    163       1.7171      1.00000
    164       1.8716      1.00000
    165       3.7776      0.00000
    166       3.8911      0.00000
 k-point     4 :       0.3333    0.5000    0.0000
  band No.  band energies     occupation
    163       1.7402      1.00000
    164       1.8568      1.00000
    165       3.8929      0.00000
    166       3.9278      0.00000
 k-point     5 :       0.5000    0.0000    0.5000
  band No.  band energies     occupation
    163       1.7389      1.00000
    164       1.9472      1.00000
    165       3.9143      0.00000
    166       3.9410      0.00000
 spin component 2
 k-point     1 :       0.0000    0.0000    0.0000
  band No.  band energies     occupation
    163       1.7390      1.00000
    164       1.9399      1.00000
    165       2.9656      0.00000
    166       3.4292      0.00000
 k-point     2 :       0.3333    0.0000    0.0000
  band No.  band energies     occupation
    163       1.7591      1.00000
    164       1.9222      1.00000
    165       3.1852      0.00000
    166       3.4382      0.00000
 k-point     3 :       0.0000    0.5000    0.0000
  band No.  band energies     occupation
    163       1.7156      1.00000
    164       1.8811      1.00000
    165       2.9757      0.00000
    166       3.4421      0.00000
 k-point     4 :       0.3333    0.5000    0.0000
  band No.  band energies     occupation
    163       1.7434      1.00000
    164       1.8531      1.00000
    165       3.1645      0.00000
    166       3.4454      0.00000
 k-point     5 :       0.5000    0.0000    0.5000
  band No.  band energies     occupation
    163       1.7077      1.00000
    164       1.9472      1.00000
    165       3.2709      0.00000
    166       3.4441      0.00000
```

Its gap is 2.9656 − 1.9472 = 1.018 eV, and its least direct gap among these few points 1.026 eV. The hybrid then took these settings and cycles.

```
ENCUT = 500
NBANDS = 176
ISPIN = 2
GGA = PE
LHFCALC = True
HFSCREEN = 0.20787
PRECFOCK = Fast
```

```
       N       E                     dE             d eps       ncg     rms          rms(c)
DAV:   1    -0.226668098281E+03   -0.22667E+03   -0.58115E+00  4800   0.219E+01    0.241E+00
DAV:   2    -0.226746143426E+03   -0.78045E-01   -0.76940E-01  5728   0.562E+00    0.242E+00
DAV:   3    -0.226729694813E+03    0.16449E-01   -0.74661E-02  5664   0.277E+00    0.171E+00
DAV:   4    -0.226721503294E+03    0.81915E-02   -0.22526E-02  5584   0.166E+00    0.124E+00
DAV:   5    -0.226718118871E+03    0.33844E-02   -0.60117E-03  4000   0.909E-01    0.915E-01
DAV:   6    -0.226716553993E+03    0.15649E-02   -0.26021E-03  3280   0.537E-01    0.679E-01
DAV:   7    -0.226715910291E+03    0.64370E-03   -0.19813E-03  3168   0.357E-01    0.507E-01
DAV:   8    -0.226715594704E+03    0.31559E-03   -0.64472E-04  2240   0.245E-01
   1 F= -.22671559E+03 E0= -.22671559E+03  d E =-.211879-105  mag=     0.0000
```

These are its levels at every point that was run.

```
 spin component 1
 k-point     1 :       0.0000    0.0000    0.0000
  band No.  band energies     occupation
    163       1.1457      1.00000
    164       1.3710      1.00000
    165       4.4463      0.00000
    166       4.5773      0.00000
 k-point     2 :       0.3333    0.0000    0.0000
  band No.  band energies     occupation
    163       1.1943      1.00000
    164       1.3784      1.00000
    165       4.5960      0.00000
    166       4.6456      0.00000
 k-point     3 :       0.0000    0.5000    0.0000
  band No.  band energies     occupation
    163       1.1370      1.00000
    164       1.3344      1.00000
    165       4.2263      0.00000
    166       4.5545      0.00000
 k-point     4 :       0.3333    0.5000    0.0000
  band No.  band energies     occupation
    163       1.1644      1.00000
    164       1.3213      1.00000
    165       4.5551      0.00000
    166       4.6452      0.00000
 k-point     5 :       0.5000    0.0000    0.5000
  band No.  band energies     occupation
    163       1.1861      1.00000
    164       1.3947      1.00000
    165       4.6147      0.00000
    166       4.6766      0.00000
 spin component 2
 k-point     1 :       0.0000    0.0000    0.0000
  band No.  band energies     occupation
    163       1.1576      1.00000
    164       1.3808      1.00000
    165       3.5194      0.00000
    166       4.0870      0.00000
 k-point     2 :       0.3333    0.0000    0.0000
  band No.  band energies     occupation
    163       1.1847      1.00000
    164       1.3750      1.00000
    165       3.7920      0.00000
    166       4.1018      0.00000
 k-point     3 :       0.0000    0.5000    0.0000
  band No.  band energies     occupation
    163       1.1313      1.00000
    164       1.3463      1.00000
    165       3.5318      0.00000
    166       4.1054      0.00000
 k-point     4 :       0.3333    0.5000    0.0000
  band No.  band energies     occupation
    163       1.1635      1.00000
    164       1.3185      1.00000
    165       3.7654      0.00000
    166       4.1060      0.00000
 k-point     5 :       0.5000    0.0000    0.5000
  band No.  band energies     occupation
    163       1.1603      1.00000
    164       1.3925      1.00000
    165       3.8992      0.00000
    166       4.1122      0.00000
```

The valence top lies at (0.5, 0, 0.5) in spin 1 and the conduction bottom at Γ in spin 2, so the gap is 3.5194 − 1.3947 = 2.125 eV. Among these points the least direct gap is 2.139 eV, at Γ. At the same settings the hybrid thus changes the gap by +1.106 eV. Those settings, with no rVV10, a lower cutoff and fewer points, take the gap from r²SCAN+rVV10's 1.033 to 1.018 eV, which no error bar here covers. Against the gap of the spectrum's own bands, HSE06's lies 2.1247 − 1.0329 = 1.0918 eV higher. Moving all their empty levels up by that puts their least direct gap at 1.039 + 1.092 = 2.13 eV.

These are the gaps within each spin, from the levels of those two runs.

| Spin | r²SCAN (eV) | HSE06 (eV) | Change |
| --- | --- | --- | --- |
| 1 | 1.830 | 2.832 | +1.002 |
| 2 | 1.018 | 2.127 | +1.109 |

For an error bar both were run again on a 2×2×1 mesh. First r²SCAN, then HSE06:

```
 spin component 1
 k-point     5 :       0.5000    0.0000    0.5000
  band No.  band energies     occupation
    163       1.7392      1.00000
    164       1.9486      1.00000
    165       3.9111      0.00000
    166       3.9378      0.00000
 spin component 2
 k-point     1 :       0.0000    0.0000    0.0000
  band No.  band energies     occupation
    163       1.7398      1.00000
    164       1.9403      1.00000
    165       2.9692      0.00000
    166       3.4342      0.00000
```

```
 spin component 1
 k-point     5 :       0.5000    0.0000    0.5000
  band No.  band energies     occupation
    163       1.1836      1.00000
    164       1.3937      1.00000
    165       4.6131      0.00000
    166       4.6755      0.00000
 spin component 2
 k-point     1 :       0.0000    0.0000    0.0000
  band No.  band energies     occupation
    163       1.1582      1.00000
    164       1.3809      1.00000
    165       3.5221      0.00000
    166       4.0911      0.00000
```

Here the gaps are 2.9692 − 1.9486 = 1.021 eV and 3.5221 − 1.3937 = 2.128 eV, so the hybrid's change is +1.108 eV. HSE06's gaps on the two meshes differ by |2.1247 − 2.1284| = 0.0037 eV.

Heavy atoms' orbitals make up part of the band edges, so r²SCAN was also run with spinors and spin–orbit coupling, self-consistently on a 2×2×1 mesh with the band edges' own points added, and with the spins along z. Without the coupling it gave edges that are already printed above. These are the edges with it, where each level holds one electron.

```
 k-point     5 :       0.5000    0.0000    0.5000
  band No.  band energies     occupation
    325       1.6564      1.00000
    326       1.6897      1.00000
    327       1.8980      1.00000
    328       1.8996      1.00000
    329       3.2859      0.00000
    330       3.4563      0.00000
    331       3.9283      0.00000
    332       3.9545      0.00000
 k-point     1 :       0.0000    0.0000    0.0000
  band No.  band energies     occupation
    325       1.6686      1.00000
    326       1.6874      1.00000
    327       1.8780      1.00000
    328       1.8896      1.00000
    329       2.9761      0.00000
    330       3.4393      0.00000
    331       3.8288      0.00000
    332       3.9028      0.00000
```

The gap goes from 2.9692 − 1.9486 = 1.021 eV to 2.9761 − 1.8996 = 1.077 eV, a change of +0.056 eV. Added to HSE06's gap, that gives 2.18 eV. The spectrum below leaves the coupling out.

#### Which transitions are allowed

A transition's oscillator strength along an axis is f = ΔE |r|² / (ħ²/2m), with r the dipole between its two states, read from VASP's file WAVEDER. It is added up over degenerate levels, for one spin. ħ²/2m is 3.810 eV Å². Here and below, physical constants are CODATA's. V1 is the highest filled band and C1 the lowest empty one. Here a transition counts as allowed if f reaches 0.05 along some axis, as forbidden if it stays under 0.001, and as weak in between. These are the lowest at the points of the further run, among those from at most the 11 highest filled bands to at most the 7 lowest empty ones, with r²SCAN+rVV10's own energies.

At (0, 0, 0.5):

| ΔE (eV) | Spin | From | To | r² along x, y, z (Å²) | f along x | f along y | f along z | Kind |
| --- | --- | --- | --- | --- | --- | --- | --- | --- |
| 1.039 | 2 | V1 (O p 72% and Bi s 13%) | C1 (O p 91%) | 0.0871, 0.0056, 0.0393 | 0.0238 | 0.0015 | 0.0107 | weak |
| 1.239 | 2 | V2 (O p 75%) | C1 (O p 91%) | 0.0518, 0.0078, 0.0001 | 0.0168 | 0.0025 | 0.0000 | weak |
| 1.341 | 2 | V3 (O p 78% and Cd d 10%) | C1 (O p 91%) | 0.0004, 0.0002, 0.0026 | 0.0001 | 0.0001 | 0.0009 | forbidden |
| 1.463 | 2 | V4 (O p 75%) | C1 (O p 91%) | 0.0182, 0.0000, 0.0136 | 0.0070 | 0.0000 | 0.0052 | weak |
| 1.500 | 2 | V1 (O p 72% and Bi s 13%) | C2 (O p 95%) | 0.0172, 0.0017, 0.0005 | 0.0068 | 0.0007 | 0.0002 | weak |
| 1.523 | 2 | V5 (O p 82%) | C1 (O p 91%) | 0.0208, 0.0009, 0.0001 | 0.0083 | 0.0004 | 0.0001 | weak |
| 1.627 | 2 | V6 (O p 80%) | C1 (O p 91%) | 0.1372, 0.0010, 0.0003 | 0.0586 | 0.0004 | 0.0001 | allowed |
| 1.700 | 2 | V2 (O p 75%) | C2 (O p 95%) | 0.0001, 0.0021, 0.0173 | 0.0001 | 0.0009 | 0.0077 | weak |
| 1.760 | 2 | V7 (O p 77%) | C1 (O p 91%) | 0.0519, 0.0027, 0.0061 | 0.0240 | 0.0013 | 0.0028 | weak |
| 1.802 | 2 | V3 (O p 78% and Cd d 10%) | C2 (O p 95%) | 0.0018, 0.0015, 0.0176 | 0.0008 | 0.0007 | 0.0083 | weak |
| 1.813 | 2 | V8 (O p 79%) | C1 (O p 91%) | 0.0267, 0.0005, 0.0432 | 0.0127 | 0.0003 | 0.0206 | weak |
| 1.901 | 1 | V1 (O p 72% and Bi s 13%) | C1 (O p 92%) | 0.0034, 0.0011, 0.0618 | 0.0017 | 0.0006 | 0.0308 | weak |

At (0.5, 0, 0.5):

| ΔE (eV) | Spin | From | To | r² along x, y, z (Å²) | f along x | f along y | f along z | Kind |
| --- | --- | --- | --- | --- | --- | --- | --- | --- |
| 1.344 | 2 | V1 (O p 72% and Bi s 12%) | C1 (O p 91%) | 0.0042, 0.0368, 0.0237 | 0.0015 | 0.0130 | 0.0084 | weak |
| 1.514 | 2 | V1 (O p 72% and Bi s 12%) | C2 (O p 96%) | 0.0047, 0.0000, 0.0170 | 0.0019 | 0.0000 | 0.0067 | weak |
| 1.583 | 2 | V2 (O p 71% and Bi s 14%) | C1 (O p 91%) | 0.0016, 0.0011, 0.1214 | 0.0007 | 0.0005 | 0.0504 | allowed |
| 1.722 | 2 | V3 (O p 75% and Cd d 10%) | C1 (O p 91%) | 0.0002, 0.0026, 0.0082 | 0.0001 | 0.0012 | 0.0037 | weak |
| 1.752 | 2 | V2 (O p 71% and Bi s 14%) | C2 (O p 96%) | 0.0000, 0.0002, 0.0036 | 0.0000 | 0.0001 | 0.0017 | weak |
| 1.856 | 2 | V4 (O p 74%) | C1 (O p 91%) | 0.0003, 0.0129, 0.0037 | 0.0001 | 0.0063 | 0.0018 | weak |
| 1.892 | 2 | V3 (O p 75% and Cd d 10%) | C2 (O p 96%) | 0.0006, 0.0003, 0.0003 | 0.0003 | 0.0001 | 0.0001 | forbidden |
| 1.893 | 2 | V5 (O p 78%) | C1 (O p 91%) | 0.0005, 0.0018, 0.0001 | 0.0003 | 0.0009 | 0.0001 | forbidden |
| 1.956 | 2 | V6 (O p 73%) | C1 (O p 91%) | 0.0005, 0.0106, 0.0288 | 0.0002 | 0.0054 | 0.0148 | weak |
| 1.990 | 1 | V1 (O p 72% and Bi s 12%) | C1 (O p 95%) | 0.0000, 0.0035, 0.0000 | 0.0000 | 0.0018 | 0.0000 | weak |
| 2.018 | 1 | V1 (O p 72% and Bi s 12%) | C2 (O p 96%) | 0.0085, 0.0014, 0.0000 | 0.0045 | 0.0007 | 0.0000 | weak |
| 2.025 | 2 | V4 (O p 74%) | C2 (O p 96%) | 0.0000, 0.0016, 0.0180 | 0.0000 | 0.0008 | 0.0096 | weak |

At Γ:

| ΔE (eV) | Spin | From | To | r² along x, y, z (Å²) | f along x | f along y | f along z | Kind |
| --- | --- | --- | --- | --- | --- | --- | --- | --- |
| 1.040 | 2 | V1 (O p 72% and Bi s 13%) | C1 (O p 91%) | 0.0875, 0.0101, 0.0397 | 0.0239 | 0.0028 | 0.0108 | weak |
| 1.242 | 2 | V2 (O p 74%) | C1 (O p 91%) | 0.0240, 0.0063, 0.0034 | 0.0078 | 0.0021 | 0.0011 | weak |
| 1.348 | 2 | V3 (O p 79% and Cd d 11%) | C1 (O p 91%) | 0.0001, 0.0020, 0.0005 | 0.0001 | 0.0007 | 0.0002 | forbidden |
| 1.452 | 2 | V4 (O p 71%) | C1 (O p 91%) | 0.0821, 0.0017, 0.0341 | 0.0313 | 0.0006 | 0.0130 | weak |
| 1.505 | 2 | V1 (O p 72% and Bi s 13%) | C2 (O p 95%) | 0.0208, 0.0013, 0.0022 | 0.0082 | 0.0005 | 0.0009 | weak |
| 1.548 | 2 | V5 (O p 85%) | C1 (O p 91%) | 0.0006, 0.0000, 0.0003 | 0.0003 | 0.0000 | 0.0001 | forbidden |
| 1.707 | 2 | V2 (O p 74%) | C2 (O p 95%) | 0.0005, 0.0000, 0.0199 | 0.0002 | 0.0000 | 0.0089 | weak |
| 1.723 | 2 | V6 (O p 76%) | C1 (O p 91%) | 0.1032, 0.0003, 0.0013 | 0.0467 | 0.0001 | 0.0006 | weak |
| 1.760 | 2 | V7 (O p 76%) | C1 (O p 91%) | 0.1408, 0.0001, 0.0147 | 0.0650 | 0.0001 | 0.0068 | allowed |
| 1.779 | 2 | V8 (O p 78%) | C1 (O p 91%) | 0.0130, 0.0030, 0.0796 | 0.0061 | 0.0014 | 0.0372 | weak |
| 1.813 | 2 | V3 (O p 79% and Cd d 11%) | C2 (O p 95%) | 0.0013, 0.0000, 0.0017 | 0.0006 | 0.0000 | 0.0008 | forbidden |
| 1.862 | 2 | V9 (O p 75%) | C1 (O p 91%) | 0.0118, 0.0096, 0.0052 | 0.0058 | 0.0047 | 0.0025 | weak |

The lowest transition, at (0, 0, 0.5), goes from O p 72% and Bi s 13% to O p 91%. It is weak, with f = 0.024 along x. The lowest allowed one at the points listed lies 0.544 eV higher, at (0.5, 0, 0.5).

#### The spectrum

These are rows of VASP's imaginary part, every 0.1 eV and then every 0.5, on the 4×3×2 mesh, from just under the gap, before any shift.

```
  frequency dependent IMAGINARY DIELECTRIC FUNCTION (independent particle, no local field effects) density-density
     E(ev)      X         Y         Z
    0.800000    0.000178    0.000013    0.000073
    0.900000    0.010389    0.000624    0.003841
    1.000000    0.104605    0.004874    0.033977
    1.100000    0.196069    0.022423    0.079769
    1.200000    0.154883    0.087194    0.180461
    1.300000    0.143029    0.090089    0.240562
    1.400000    0.124880    0.082363    0.224267
    1.500000    0.156694    0.132682    0.236776
    1.600000    0.229512    0.221917    0.248769
    1.700000    0.330501    0.383927    0.238541
    1.800000    0.417308    0.445429    0.261884
    1.900000    0.609198    0.324474    0.281272
    2.000000    0.643581    0.329489    0.335919
    2.100000    0.580409    0.390853    0.362099
    2.200000    0.649411    0.572484    0.410371
    2.300000    0.614190    0.846661    0.459423
    2.400000    0.699189    1.139208    0.515180
    2.500000    0.756415    1.393481    0.685070
    2.600000    0.800836    1.713356    0.880052
    2.700000    1.069427    1.927902    1.009156
    2.800000    1.347502    2.462089    1.340766
    2.900000    1.452258    3.003358    1.371587
    3.000000    1.686550    2.947833    1.376140
    3.100000    2.041672    2.390839    1.590004
    3.200000    1.702175    2.037157    1.692798
    3.300000    1.474890    1.673187    1.488230
    3.400000    1.700727    1.400170    1.428070
    3.500000    1.705717    1.329136    1.520633
    3.600000    1.448240    1.375805    1.590359
    3.700000    1.428277    1.371473    1.362138
    3.800000    1.583190    1.211578    1.363280
    3.900000    1.603292    1.135578    1.402504
    4.000000    1.721777    1.136989    1.344709
    4.100000    1.620077    1.292401    1.246213
    4.200000    1.427238    1.582237    1.338394
    4.300000    1.622957    1.812163    1.553773
    4.400000    1.817152    2.136199    1.610141
    4.500000    1.772484    2.153755    1.625013
    4.600000    1.981689    2.002460    1.810011
    4.700000    2.616721    2.327078    2.037445
    4.800000    3.049596    2.907078    2.424806
    4.900000    3.112176    3.059792    2.478274
    5.000000    3.376755    3.130137    2.422174
    5.100000    3.803174    3.621920    2.817877
    5.200000    3.856828    3.780585    3.067986
    5.300000    4.073445    3.915124    3.265820
    5.400000    4.219060    4.162915    3.613318
    5.500000    4.172679    4.216945    4.367894
    5.600000    4.215038    4.230692    4.932705
    5.700000    4.298360    4.447849    4.785359
    5.800000    4.246515    4.536839    4.450618
    5.900000    4.174798    4.315716    4.187683
    6.000000    4.641923    4.472595    4.110507
    6.100000    4.641280    4.871745    4.067543
    6.200000    4.517710    5.048283    4.032109
    6.300000    4.400564    4.921263    3.995802
    6.400000    4.162002    4.952837    4.207462
    6.500000    4.061256    4.828794    4.437853
    6.600000    4.406294    4.655131    4.837947
    6.700000    4.404209    4.249718    4.799443
    6.800000    4.219658    4.079136    4.352983
    6.900000    4.420726    4.011923    4.064945
    7.000000    4.712495    3.889504    4.045743
    7.100000    4.996616    3.683056    3.942629
    7.200000    4.376289    3.558360    3.858411
    7.300000    3.854901    3.569367    3.694926
    7.400000    3.870436    3.443045    3.592299
    7.500000    3.819833    3.326529    3.788621
    7.600000    4.457901    3.895784    4.262984
    7.700000    4.801847    4.473781    4.387837
    7.800000    4.094145    3.963856    3.881475
    7.900000    3.340075    3.386619    3.676094
    8.000000    3.196240    3.171723    3.617679
    8.100000    3.169662    2.960128    3.463716
    8.200000    2.993113    2.811305    3.154525
    8.300000    2.817951    2.750101    2.849066
    8.400000    2.858041    2.751722    2.878291
    8.500000    2.839385    2.583753    2.929296
    8.600000    2.774488    2.532891    2.849404
    8.700000    2.820553    2.634191    2.955964
    8.800000    2.775583    2.706822    2.927256
    8.900000    2.758208    2.543730    2.949094
    9.000000    2.780757    2.343965    2.843193
    9.100000    2.773857    2.274699    2.761413
    9.200000    2.701676    2.106381    2.849361
    9.300000    2.709812    2.031930    2.908012
    9.400000    2.690905    2.077004    2.847622
    9.500000    2.494826    1.988220    2.717666
    9.600000    2.415333    1.938607    2.645308
    9.700000    2.495520    2.000133    2.529265
    9.800000    2.392553    1.962985    2.367360
    9.900000    2.330711    1.981274    2.382902
   10.000000    2.346861    1.966109    2.448329
   10.100000    2.314560    2.079597    2.451760
   10.200000    2.218951    2.088313    2.274804
   10.300000    2.163030    2.033176    2.183762
   10.400000    2.152848    1.965206    2.183989
   10.500000    2.118760    1.906706    2.182922
   10.600000    2.080206    1.878302    2.250674
   10.700000    1.997375    1.897730    2.184632
   10.800000    1.993254    2.002592    2.067235
   10.900000    1.966357    2.022187    2.022364
   11.000000    1.944866    1.876744    1.911828
   11.500000    1.752687    1.840803    1.790113
   12.000000    1.613265    1.692741    1.797089
   12.500000    1.571272    1.766801    1.734862
   13.000000    1.729887    1.667077    1.824062
   13.500000    1.621218    1.659522    1.710238
   14.000000    1.583123    1.675944    1.680572
   14.500000    1.648307    1.657158    1.773870
   15.000000    1.448449    1.584641    1.705876
   15.500000    1.783893    1.960476    2.020991
   16.000000    1.396281    1.484643    1.472505
   16.500000    1.333086    1.459815    1.371550
   17.000000    1.315077    1.311020    1.217582
   17.500000    1.240548    1.233500    1.184499
   18.000000    1.254188    1.198842    1.343746
   18.500000    1.339913    1.227779    1.218315
   19.000000    1.099220    1.009612    1.072686
   19.500000    1.048275    0.918548    0.932170
   20.000000    0.900655    0.886843    0.857279
   20.500000    0.828181    0.812319    0.795447
   21.000000    0.771835    0.758828    0.743486
   21.500000    0.707840    0.714224    0.711618
   22.000000    0.670964    0.673369    0.640987
   22.500000    0.624792    0.604864    0.620712
   23.000000    0.576087    0.626416    0.594797
   23.500000    0.547050    0.579538    0.576166
```

Every transition under 30 eV was moved up by the 1.092 eV that brings the gap to HSE06's, with its dipole kept, and ε₁ was found again. That takes the mean static permittivity from 4.45 to 3.92, with principal values from 3.83 to 4.02.

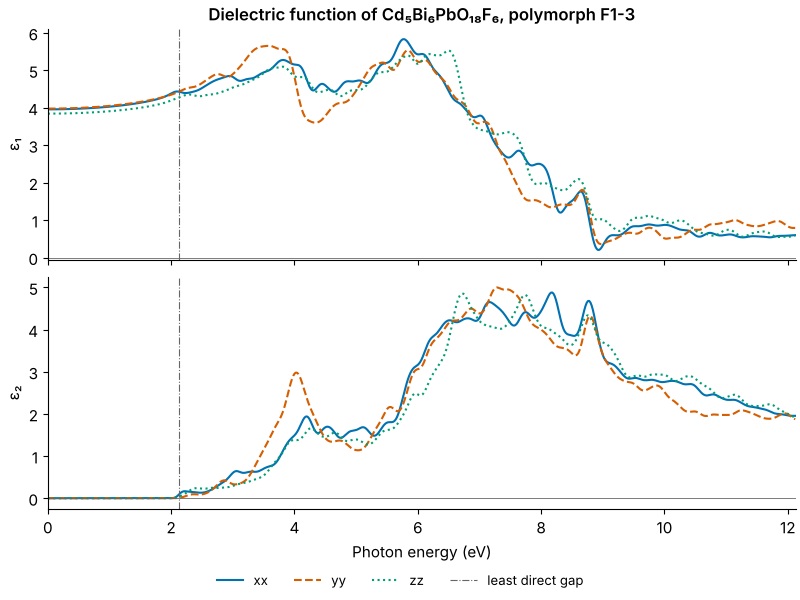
The real (top) and imaginary (bottom) diagonal parts of the dielectric tensor from independent transitions in r²SCAN+rVV10, moved up by 1.09 eV to HSE06's gap, smoothed by 0.05 eV.

The table gives the tensor that results, in the axes above, each value as a mean over 0.02 eV. The complex index is n + ik = √ε, the absorption coefficient is α = 4πk/λ, and the reflectance face on is |(√ε − 1)/(√ε + 1)|². In the table n, k and α are those of the mean of the tensor's diagonal, and R is the mean over its three principal polarisations.

| Energy (eV) | ε₁ xx | ε₁ yy | ε₁ zz | ε₁ xy | ε₁ xz | ε₁ yz | ε₂ xx | ε₂ yy | ε₂ zz | ε₂ xy | ε₂ xz | ε₂ yz | n | k | α (1/µm) | R (%) |
| --- | --- | --- | --- | --- | --- | --- | --- | --- | --- | --- | --- | --- | --- | --- | --- | --- |
| 0.0 | 3.96 | 3.98 | 3.84 | 0.05 | -0.02 | 0.03 | 0.00 | 0.00 | 0.00 | 0.00 | 0.00 | 0.00 | 1.981 | 0.000 | 0.00 | 10.8 |
| 0.5 | 3.97 | 3.99 | 3.86 | 0.05 | -0.02 | 0.03 | 0.00 | 0.00 | 0.00 | 0.00 | 0.00 | 0.00 | 1.985 | 0.000 | 0.00 | 10.9 |
| 1.0 | 4.03 | 4.05 | 3.91 | 0.06 | -0.02 | 0.04 | 0.00 | 0.00 | 0.00 | 0.00 | 0.00 | 0.00 | 1.999 | 0.000 | 0.00 | 11.1 |
| 1.2 | 4.06 | 4.08 | 3.94 | 0.06 | -0.02 | 0.04 | 0.00 | 0.00 | 0.00 | 0.00 | 0.00 | 0.00 | 2.007 | 0.000 | 0.00 | 11.2 |
| 1.3 | 4.08 | 4.11 | 3.95 | 0.06 | -0.02 | 0.04 | 0.00 | 0.00 | 0.00 | 0.00 | 0.00 | 0.00 | 2.012 | 0.000 | 0.00 | 11.3 |
| 1.4 | 4.11 | 4.13 | 3.98 | 0.06 | -0.02 | 0.04 | 0.00 | 0.00 | 0.00 | 0.00 | 0.00 | 0.00 | 2.017 | 0.000 | 0.00 | 11.4 |
| 1.5 | 4.13 | 4.15 | 4.00 | 0.06 | -0.02 | 0.04 | 0.00 | 0.00 | 0.00 | 0.00 | 0.00 | 0.00 | 2.024 | 0.000 | 0.00 | 11.5 |
| 1.6 | 4.16 | 4.18 | 4.02 | 0.06 | -0.02 | 0.05 | 0.00 | 0.00 | 0.00 | 0.00 | 0.00 | 0.00 | 2.031 | 0.000 | 0.00 | 11.6 |
| 1.7 | 4.20 | 4.22 | 4.05 | 0.06 | -0.03 | 0.05 | 0.00 | 0.00 | 0.00 | 0.00 | 0.00 | 0.00 | 2.039 | 0.000 | 0.00 | 11.7 |
| 1.8 | 4.24 | 4.25 | 4.09 | 0.06 | -0.03 | 0.05 | 0.00 | 0.00 | 0.00 | 0.00 | 0.00 | 0.00 | 2.048 | 0.000 | 0.00 | 11.8 |
| 1.9 | 4.29 | 4.30 | 4.13 | 0.07 | -0.04 | 0.06 | 0.00 | 0.00 | 0.00 | 0.00 | 0.00 | 0.00 | 2.059 | 0.000 | 0.00 | 12.0 |
| 2.0 | 4.38 | 4.35 | 4.19 | 0.08 | -0.05 | 0.06 | 0.00 | 0.00 | 0.00 | 0.00 | 0.00 | 0.00 | 2.075 | 0.000 | 0.00 | 12.2 |
| 2.1 | 4.46 | 4.41 | 4.26 | 0.08 | -0.06 | 0.08 | 0.00 | 0.00 | 0.00 | 0.00 | 0.00 | 0.00 | 2.092 | 0.000 | 0.00 | 12.5 |
| 2.2 | 4.38 | 4.49 | 4.32 | 0.09 | 0.03 | 0.11 | 0.19 | 0.02 | 0.08 | 0.02 | -0.08 | 0.01 | 2.097 | 0.023 | 0.52 | 12.6 |
| 2.3 | 4.41 | 4.54 | 4.37 | 0.08 | 0.06 | 0.11 | 0.15 | 0.09 | 0.19 | 0.07 | -0.01 | 0.05 | 2.107 | 0.034 | 0.79 | 12.7 |
| 2.4 | 4.44 | 4.56 | 4.31 | 0.03 | 0.04 | 0.08 | 0.14 | 0.09 | 0.25 | 0.05 | 0.02 | 0.06 | 2.107 | 0.038 | 0.93 | 12.7 |
| 2.5 | 4.52 | 4.65 | 4.30 | 0.05 | 0.02 | 0.08 | 0.12 | 0.08 | 0.22 | 0.03 | 0.06 | 0.06 | 2.120 | 0.034 | 0.85 | 12.9 |
| 2.6 | 4.63 | 4.78 | 4.36 | 0.05 | -0.03 | 0.08 | 0.16 | 0.13 | 0.24 | 0.05 | 0.06 | 0.05 | 2.142 | 0.041 | 1.08 | 13.2 |
| 2.7 | 4.72 | 4.88 | 4.35 | 0.05 | -0.05 | 0.10 | 0.24 | 0.24 | 0.25 | 0.05 | 0.02 | 0.07 | 2.158 | 0.056 | 1.54 | 13.5 |
| 2.8 | 4.78 | 4.90 | 4.41 | 0.07 | -0.02 | 0.09 | 0.34 | 0.41 | 0.24 | 0.09 | 0.01 | 0.10 | 2.169 | 0.076 | 2.15 | 13.7 |
| 2.9 | 4.84 | 4.80 | 4.46 | -0.01 | -0.01 | 0.05 | 0.43 | 0.43 | 0.26 | 0.14 | 0.04 | 0.11 | 2.169 | 0.085 | 2.51 | 13.7 |
| 3.0 | 4.85 | 4.89 | 4.55 | -0.08 | -0.04 | 0.06 | 0.63 | 0.32 | 0.28 | 0.09 | 0.07 | 0.10 | 2.184 | 0.094 | 2.85 | 13.9 |
| 3.1 | 4.69 | 5.06 | 4.59 | -0.09 | -0.08 | 0.04 | 0.64 | 0.34 | 0.34 | 0.04 | 0.06 | 0.11 | 2.188 | 0.100 | 3.16 | 14.0 |
| 3.2 | 4.76 | 5.26 | 4.65 | -0.07 | -0.09 | 0.06 | 0.59 | 0.40 | 0.36 | 0.04 | 0.07 | 0.09 | 2.214 | 0.102 | 3.29 | 14.3 |
| 3.3 | 4.77 | 5.49 | 4.73 | -0.13 | -0.18 | 0.10 | 0.64 | 0.60 | 0.41 | 0.04 | 0.06 | 0.15 | 2.238 | 0.123 | 4.12 | 14.7 |
| 3.4 | 4.85 | 5.61 | 4.80 | -0.17 | -0.20 | 0.02 | 0.62 | 0.88 | 0.46 | 0.01 | -0.04 | 0.22 | 2.260 | 0.144 | 4.97 | 15.1 |
| 3.5 | 4.95 | 5.64 | 4.92 | -0.22 | -0.18 | -0.04 | 0.70 | 1.16 | 0.52 | -0.05 | -0.08 | 0.18 | 2.281 | 0.174 | 6.18 | 15.5 |
| 3.6 | 4.99 | 5.67 | 5.06 | -0.23 | -0.18 | 0.00 | 0.76 | 1.42 | 0.70 | -0.14 | -0.14 | 0.16 | 2.298 | 0.209 | 7.61 | 15.8 |
| 3.7 | 5.17 | 5.59 | 5.05 | -0.24 | -0.12 | -0.07 | 0.81 | 1.74 | 0.89 | -0.18 | -0.23 | 0.26 | 2.309 | 0.249 | 9.32 | 16.2 |
| 3.8 | 5.30 | 5.57 | 5.12 | -0.34 | -0.04 | -0.18 | 1.09 | 1.96 | 1.04 | -0.32 | -0.22 | 0.19 | 2.327 | 0.293 | 11.27 | 16.6 |
| 3.9 | 5.23 | 5.52 | 5.02 | -0.27 | 0.02 | -0.19 | 1.36 | 2.52 | 1.35 | -0.66 | -0.30 | 0.16 | 2.323 | 0.375 | 14.81 | 17.0 |
| 4.0 | 5.13 | 4.85 | 4.81 | 0.13 | 0.29 | -0.37 | 1.47 | 3.03 | 1.38 | -0.85 | -0.20 | 0.07 | 2.262 | 0.434 | 17.58 | 16.9 |
| 4.1 | 5.16 | 4.00 | 4.82 | 0.55 | 0.20 | -0.24 | 1.73 | 2.89 | 1.38 | -0.70 | 0.12 | -0.30 | 2.206 | 0.453 | 18.84 | 16.4 |
| 4.2 | 4.74 | 3.67 | 4.81 | 0.71 | 0.01 | 0.19 | 2.03 | 2.33 | 1.60 | -0.33 | 0.11 | -0.20 | 2.149 | 0.463 | 19.71 | 15.5 |
| 4.3 | 4.37 | 3.60 | 4.48 | 0.62 | -0.06 | 0.14 | 1.67 | 2.00 | 1.68 | -0.04 | 0.04 | 0.13 | 2.082 | 0.428 | 18.67 | 14.1 |
| 4.4 | 4.65 | 3.61 | 4.40 | 0.38 | -0.04 | -0.01 | 1.50 | 1.67 | 1.48 | 0.02 | 0.01 | 0.11 | 2.087 | 0.371 | 16.56 | 13.7 |
| 4.5 | 4.61 | 3.77 | 4.46 | 0.34 | -0.12 | 0.01 | 1.72 | 1.40 | 1.44 | -0.10 | 0.04 | 0.13 | 2.101 | 0.362 | 16.50 | 13.8 |
| 4.6 | 4.43 | 4.01 | 4.51 | 0.45 | -0.15 | -0.11 | 1.67 | 1.32 | 1.53 | -0.14 | -0.12 | 0.17 | 2.108 | 0.358 | 16.70 | 13.9 |
| 4.7 | 4.43 | 4.13 | 4.32 | 0.58 | -0.03 | -0.14 | 1.43 | 1.37 | 1.57 | -0.06 | -0.12 | 0.04 | 2.101 | 0.347 | 16.52 | 13.7 |
| 4.8 | 4.70 | 4.12 | 4.32 | 0.62 | -0.06 | -0.07 | 1.45 | 1.36 | 1.35 | 0.15 | -0.08 | 0.05 | 2.118 | 0.327 | 15.91 | 13.7 |
| 4.9 | 4.70 | 4.22 | 4.47 | 0.49 | -0.05 | -0.08 | 1.61 | 1.20 | 1.37 | 0.29 | -0.13 | 0.07 | 2.138 | 0.325 | 16.15 | 14.0 |
| 5.0 | 4.71 | 4.45 | 4.47 | 0.39 | -0.06 | -0.08 | 1.60 | 1.13 | 1.41 | 0.31 | -0.12 | 0.07 | 2.155 | 0.320 | 16.20 | 14.3 |
| 5.1 | 4.73 | 4.72 | 4.48 | 0.33 | -0.05 | -0.10 | 1.72 | 1.14 | 1.34 | 0.35 | -0.23 | 0.12 | 2.178 | 0.321 | 16.61 | 14.6 |
| 5.2 | 4.62 | 5.01 | 4.66 | 0.24 | 0.09 | -0.18 | 1.59 | 1.32 | 1.25 | 0.38 | -0.21 | 0.11 | 2.205 | 0.315 | 16.58 | 15.0 |
| 5.3 | 4.88 | 5.14 | 4.88 | 0.14 | 0.07 | -0.25 | 1.44 | 1.61 | 1.36 | 0.38 | -0.14 | 0.08 | 2.253 | 0.326 | 17.50 | 15.7 |
| 5.4 | 5.17 | 5.20 | 4.97 | 0.07 | 0.07 | -0.37 | 1.63 | 1.82 | 1.56 | 0.34 | -0.23 | -0.09 | 2.290 | 0.364 | 19.92 | 16.4 |
| 5.5 | 5.18 | 5.19 | 4.94 | 0.01 | 0.26 | -0.19 | 1.83 | 2.16 | 1.63 | 0.33 | -0.21 | -0.39 | 2.295 | 0.407 | 22.71 | 16.8 |
| 5.6 | 5.32 | 4.94 | 5.09 | -0.09 | 0.26 | 0.23 | 1.77 | 2.14 | 1.63 | 0.23 | 0.00 | -0.31 | 2.297 | 0.403 | 22.85 | 16.8 |
| 5.7 | 5.77 | 5.21 | 5.28 | -0.08 | 0.13 | 0.28 | 2.02 | 2.02 | 1.82 | 0.12 | 0.02 | 0.06 | 2.364 | 0.413 | 23.86 | 17.7 |
| 5.8 | 5.86 | 5.55 | 5.39 | -0.05 | 0.15 | 0.17 | 2.65 | 2.36 | 2.05 | 0.01 | -0.01 | 0.18 | 2.416 | 0.488 | 28.66 | 18.8 |
| 5.9 | 5.59 | 5.50 | 5.38 | 0.08 | 0.16 | 0.12 | 3.07 | 2.94 | 2.46 | -0.04 | 0.03 | 0.36 | 2.414 | 0.585 | 34.96 | 19.5 |
| 6.0 | 5.38 | 5.15 | 5.09 | 0.09 | 0.11 | -0.17 | 3.13 | 3.06 | 2.47 | 0.04 | 0.09 | 0.51 | 2.362 | 0.611 | 37.16 | 19.2 |
| 6.1 | 5.48 | 5.32 | 5.37 | 0.08 | 0.04 | -0.46 | 3.41 | 3.18 | 2.45 | -0.11 | 0.06 | 0.44 | 2.405 | 0.626 | 38.72 | 19.9 |
| 6.2 | 5.17 | 5.17 | 5.44 | 0.32 | 0.04 | -0.77 | 3.81 | 3.64 | 2.84 | -0.12 | 0.10 | 0.18 | 2.402 | 0.714 | 44.87 | 20.6 |
| 6.3 | 4.94 | 4.89 | 5.39 | 0.43 | -0.11 | -0.68 | 3.87 | 3.78 | 3.08 | 0.07 | 0.03 | -0.25 | 2.376 | 0.752 | 48.05 | 20.6 |
| 6.4 | 4.77 | 4.77 | 5.40 | 0.37 | -0.02 | -0.50 | 4.11 | 3.94 | 3.27 | 0.16 | -0.16 | -0.32 | 2.370 | 0.797 | 51.67 | 20.9 |
| 6.5 | 4.44 | 4.56 | 5.59 | 0.45 | 0.12 | -0.49 | 4.25 | 4.18 | 3.69 | 0.24 | -0.11 | -0.42 | 2.365 | 0.854 | 56.27 | 21.5 |
| 6.6 | 4.16 | 4.24 | 5.34 | 0.41 | 0.16 | -0.37 | 4.16 | 4.21 | 4.46 | 0.40 | -0.03 | -0.67 | 2.329 | 0.918 | 61.42 | 21.8 |
| 6.7 | 4.11 | 4.17 | 4.57 | 0.35 | 0.12 | -0.02 | 4.21 | 4.24 | 4.93 | 0.54 | 0.00 | -0.76 | 2.288 | 0.975 | 66.22 | 22.1 |
| 6.8 | 3.90 | 4.02 | 3.80 | 0.14 | 0.19 | 0.29 | 4.28 | 4.45 | 4.73 | 0.75 | 0.00 | -0.56 | 2.220 | 1.010 | 69.64 | 22.0 |
| 6.9 | 3.71 | 3.64 | 3.54 | -0.25 | 0.18 | 0.30 | 4.23 | 4.52 | 4.42 | 0.62 | 0.14 | -0.27 | 2.159 | 1.016 | 71.04 | 21.7 |
| 7.0 | 3.83 | 3.57 | 3.40 | -0.21 | 0.09 | 0.21 | 4.20 | 4.33 | 4.19 | 0.33 | 0.14 | -0.17 | 2.140 | 0.991 | 70.30 | 21.1 |
| 7.1 | 3.65 | 3.65 | 3.39 | -0.19 | 0.06 | 0.16 | 4.65 | 4.50 | 4.10 | 0.40 | 0.19 | -0.10 | 2.149 | 1.027 | 73.94 | 21.7 |
| 7.2 | 3.18 | 3.48 | 3.32 | -0.33 | -0.04 | 0.04 | 4.64 | 4.90 | 4.06 | 0.23 | 0.19 | -0.10 | 2.116 | 1.072 | 78.22 | 22.1 |
| 7.3 | 2.93 | 2.92 | 3.27 | -0.18 | -0.09 | 0.03 | 4.53 | 5.03 | 4.03 | 0.11 | 0.13 | -0.22 | 2.060 | 1.099 | 81.28 | 22.1 |
| 7.4 | 2.72 | 2.68 | 3.34 | -0.07 | -0.14 | 0.14 | 4.39 | 4.93 | 4.02 | 0.12 | 0.14 | -0.24 | 2.028 | 1.096 | 82.19 | 21.9 |
| 7.5 | 2.64 | 2.30 | 3.34 | -0.06 | -0.28 | 0.18 | 4.13 | 4.95 | 4.23 | 0.32 | 0.01 | -0.13 | 1.998 | 1.110 | 84.41 | 22.0 |
| 7.6 | 2.87 | 1.98 | 3.27 | -0.35 | -0.18 | 0.04 | 4.07 | 4.83 | 4.46 | 0.32 | -0.20 | -0.08 | 1.989 | 1.119 | 86.23 | 22.1 |
| 7.7 | 2.81 | 1.62 | 2.90 | -0.44 | -0.04 | 0.02 | 4.42 | 4.61 | 4.84 | 0.03 | -0.20 | -0.24 | 1.959 | 1.181 | 92.15 | 23.1 |
| 7.8 | 2.44 | 1.50 | 2.23 | -0.28 | 0.02 | 0.12 | 4.38 | 4.23 | 4.78 | -0.16 | -0.19 | -0.33 | 1.867 | 1.196 | 94.52 | 22.7 |
| 7.9 | 2.49 | 1.55 | 1.93 | -0.12 | 0.07 | 0.34 | 4.23 | 4.07 | 4.32 | -0.16 | -0.22 | -0.34 | 1.823 | 1.155 | 92.46 | 21.7 |
| 8.0 | 2.50 | 1.48 | 1.99 | -0.04 | 0.19 | 0.44 | 4.43 | 4.00 | 4.05 | -0.17 | -0.17 | -0.12 | 1.817 | 1.145 | 92.83 | 21.6 |
| 8.1 | 2.35 | 1.36 | 1.98 | 0.11 | 0.19 | 0.38 | 4.75 | 3.88 | 4.05 | -0.11 | -0.06 | 0.02 | 1.807 | 1.169 | 95.99 | 22.0 |
| 8.2 | 1.65 | 1.33 | 1.86 | 0.07 | 0.19 | 0.29 | 4.97 | 3.66 | 3.93 | 0.08 | -0.11 | 0.10 | 1.747 | 1.199 | 99.65 | 22.2 |
| 8.3 | 1.08 | 1.42 | 1.82 | -0.12 | 0.32 | 0.19 | 4.31 | 3.57 | 3.85 | -0.01 | -0.01 | 0.08 | 1.674 | 1.167 | 98.17 | 21.5 |
| 8.4 | 1.39 | 1.41 | 1.78 | -0.02 | 0.27 | 0.20 | 3.86 | 3.56 | 3.67 | -0.25 | 0.11 | 0.00 | 1.663 | 1.112 | 94.65 | 20.2 |
| 8.5 | 1.49 | 1.38 | 1.97 | 0.28 | 0.24 | 0.30 | 3.87 | 3.43 | 3.61 | -0.27 | 0.18 | 0.01 | 1.672 | 1.088 | 93.71 | 19.8 |
| 8.6 | 1.74 | 1.69 | 2.14 | 0.60 | 0.20 | 0.39 | 3.84 | 3.34 | 3.82 | -0.09 | 0.21 | 0.14 | 1.727 | 1.062 | 92.53 | 19.6 |
| 8.7 | 1.76 | 1.90 | 1.94 | 0.74 | 0.21 | 0.32 | 4.52 | 3.97 | 4.30 | 0.51 | 0.35 | 0.41 | 1.806 | 1.180 | 104.06 | 22.2 |
| 8.8 | 0.78 | 1.06 | 1.26 | 0.09 | -0.08 | -0.04 | 4.77 | 4.46 | 4.36 | 1.04 | 0.52 | 0.50 | 1.685 | 1.344 | 119.85 | 24.9 |
| 8.9 | 0.12 | 0.37 | 0.95 | -0.61 | -0.38 | -0.27 | 4.02 | 3.92 | 3.84 | 0.61 | 0.26 | 0.23 | 1.489 | 1.318 | 118.87 | 24.9 |
| 9.0 | 0.31 | 0.36 | 1.06 | -0.53 | -0.29 | -0.18 | 3.32 | 3.37 | 3.69 | 0.06 | -0.02 | -0.02 | 1.429 | 1.210 | 110.37 | 23.0 |
| 9.1 | 0.60 | 0.44 | 0.89 | -0.30 | -0.16 | 0.00 | 3.20 | 3.15 | 3.62 | -0.09 | -0.08 | -0.06 | 1.419 | 1.171 | 107.99 | 21.6 |
| 9.2 | 0.59 | 0.48 | 0.75 | -0.16 | -0.06 | 0.06 | 3.15 | 2.93 | 3.43 | -0.14 | -0.07 | 0.04 | 1.385 | 1.144 | 106.72 | 20.9 |
| 9.3 | 0.60 | 0.60 | 0.68 | -0.02 | -0.04 | 0.03 | 2.97 | 2.81 | 3.11 | -0.12 | 0.00 | 0.07 | 1.351 | 1.096 | 103.31 | 19.7 |
| 9.4 | 0.75 | 0.67 | 0.88 | 0.04 | -0.09 | -0.01 | 2.81 | 2.75 | 2.85 | -0.05 | -0.03 | 0.09 | 1.355 | 1.035 | 98.61 | 18.1 |
| 9.5 | 0.85 | 0.64 | 1.08 | 0.08 | -0.04 | -0.04 | 2.86 | 2.74 | 2.89 | 0.00 | -0.08 | 0.06 | 1.382 | 1.025 | 98.69 | 17.9 |
| 9.6 | 0.82 | 0.64 | 1.04 | 0.09 | -0.01 | -0.04 | 2.83 | 2.57 | 2.92 | 0.07 | -0.08 | 0.01 | 1.366 | 1.015 | 98.73 | 17.6 |
| 9.7 | 0.88 | 0.79 | 1.11 | 0.04 | 0.02 | 0.01 | 2.79 | 2.55 | 2.86 | 0.11 | -0.10 | 0.01 | 1.381 | 0.989 | 97.24 | 16.9 |
| 9.8 | 0.88 | 0.80 | 1.10 | 0.04 | 0.12 | 0.02 | 2.82 | 2.65 | 2.96 | 0.10 | -0.09 | 0.04 | 1.393 | 1.008 | 100.13 | 17.4 |
| 9.9 | 0.84 | 0.65 | 1.04 | 0.01 | 0.17 | 0.00 | 2.77 | 2.70 | 2.92 | 0.16 | 0.06 | 0.07 | 1.372 | 1.018 | 102.17 | 17.7 |
| 10.0 | 0.88 | 0.48 | 0.98 | -0.07 | 0.04 | -0.04 | 2.75 | 2.52 | 2.94 | 0.12 | 0.15 | 0.08 | 1.347 | 1.016 | 103.01 | 17.7 |
| 10.1 | 0.85 | 0.53 | 0.90 | -0.04 | -0.06 | -0.12 | 2.79 | 2.35 | 2.84 | 0.04 | 0.08 | 0.06 | 1.327 | 1.001 | 102.45 | 17.3 |
| 10.2 | 0.77 | 0.52 | 0.98 | 0.04 | -0.02 | -0.12 | 2.78 | 2.26 | 2.76 | 0.06 | -0.01 | -0.06 | 1.316 | 0.987 | 102.05 | 17.1 |
| 10.3 | 0.73 | 0.57 | 1.00 | 0.05 | 0.05 | -0.02 | 2.70 | 2.09 | 2.86 | 0.11 | 0.04 | -0.06 | 1.310 | 0.974 | 101.69 | 16.7 |
| 10.4 | 0.73 | 0.72 | 0.87 | 0.04 | 0.02 | -0.03 | 2.71 | 2.03 | 2.91 | 0.16 | 0.09 | -0.02 | 1.311 | 0.973 | 102.55 | 16.5 |
| 10.5 | 0.58 | 0.75 | 0.70 | -0.03 | -0.02 | -0.05 | 2.68 | 2.08 | 2.84 | 0.20 | 0.10 | -0.03 | 1.284 | 0.986 | 104.98 | 16.9 |
| 10.6 | 0.55 | 0.74 | 0.65 | -0.11 | -0.07 | -0.05 | 2.48 | 1.98 | 2.71 | 0.14 | 0.10 | -0.08 | 1.249 | 0.956 | 102.75 | 16.3 |
| 10.7 | 0.67 | 0.87 | 0.63 | -0.07 | -0.12 | -0.01 | 2.42 | 1.94 | 2.64 | 0.04 | 0.05 | -0.10 | 1.258 | 0.927 | 100.54 | 15.5 |
| 10.8 | 0.64 | 0.89 | 0.56 | 0.04 | -0.11 | 0.02 | 2.48 | 2.00 | 2.51 | 0.05 | 0.01 | -0.10 | 1.250 | 0.932 | 102.05 | 15.7 |
| 10.9 | 0.58 | 0.91 | 0.66 | 0.07 | -0.10 | 0.04 | 2.39 | 1.96 | 2.36 | 0.16 | -0.02 | -0.09 | 1.238 | 0.904 | 99.88 | 15.0 |
| 11.0 | 0.60 | 0.93 | 0.75 | -0.01 | -0.08 | 0.05 | 2.33 | 1.98 | 2.39 | 0.21 | -0.02 | -0.08 | 1.249 | 0.894 | 99.64 | 14.7 |
| 11.1 | 0.62 | 0.99 | 0.73 | -0.06 | -0.11 | 0.05 | 2.34 | 1.97 | 2.45 | 0.19 | -0.04 | -0.11 | 1.259 | 0.896 | 100.76 | 14.7 |
| 11.2 | 0.54 | 0.99 | 0.58 | -0.07 | -0.12 | 0.12 | 2.31 | 2.09 | 2.44 | 0.18 | -0.12 | -0.09 | 1.244 | 0.917 | 104.06 | 15.4 |
| 11.3 | 0.53 | 0.88 | 0.55 | -0.09 | -0.03 | 0.12 | 2.21 | 2.08 | 2.26 | 0.19 | -0.17 | -0.05 | 1.211 | 0.901 | 103.19 | 15.1 |
| 11.4 | 0.57 | 0.85 | 0.64 | -0.14 | 0.05 | 0.14 | 2.17 | 2.03 | 2.18 | 0.18 | -0.16 | -0.02 | 1.209 | 0.880 | 101.64 | 14.5 |
| 11.5 | 0.56 | 0.83 | 0.68 | -0.15 | 0.11 | 0.12 | 2.15 | 1.96 | 2.19 | 0.13 | -0.08 | 0.02 | 1.204 | 0.872 | 101.66 | 14.4 |
| 11.6 | 0.56 | 0.86 | 0.70 | -0.11 | 0.08 | 0.09 | 2.11 | 1.90 | 2.19 | 0.13 | -0.04 | 0.01 | 1.203 | 0.859 | 100.98 | 14.0 |
| 11.7 | 0.53 | 0.91 | 0.66 | -0.13 | 0.07 | 0.10 | 2.07 | 1.88 | 2.25 | 0.17 | -0.02 | 0.01 | 1.201 | 0.860 | 102.03 | 14.1 |
| 11.8 | 0.57 | 0.98 | 0.54 | -0.20 | 0.05 | 0.11 | 2.00 | 1.90 | 2.17 | 0.16 | -0.01 | 0.01 | 1.191 | 0.850 | 101.66 | 13.9 |
| 11.9 | 0.58 | 0.96 | 0.56 | -0.22 | 0.07 | 0.13 | 2.00 | 2.01 | 2.06 | 0.10 | -0.02 | 0.03 | 1.192 | 0.850 | 102.48 | 14.0 |
| 12.0 | 0.58 | 0.82 | 0.55 | -0.21 | 0.07 | 0.14 | 1.96 | 2.01 | 2.01 | 0.07 | 0.00 | 0.07 | 1.172 | 0.850 | 103.39 | 14.0 |
| 12.1 | 0.60 | 0.78 | 0.58 | -0.22 | 0.07 | 0.10 | 1.95 | 1.87 | 1.91 | 0.06 | 0.01 | 0.09 | 1.156 | 0.827 | 101.41 | 13.5 |
| 12.5 | 0.53 | 0.78 | 0.59 | -0.21 | 0.01 | -0.05 | 1.80 | 1.87 | 1.90 | -0.03 | 0.11 | 0.14 | 1.139 | 0.815 | 103.27 | 13.2 |
| 13.0 | 0.68 | 0.82 | 0.77 | -0.13 | -0.03 | -0.07 | 1.61 | 1.73 | 1.77 | -0.16 | 0.01 | 0.05 | 1.145 | 0.743 | 97.94 | 11.2 |
| 13.5 | 0.80 | 0.91 | 0.88 | -0.01 | -0.04 | -0.03 | 1.60 | 1.75 | 1.72 | -0.13 | 0.02 | -0.02 | 1.175 | 0.719 | 98.41 | 10.4 |
| 14.0 | 0.76 | 0.81 | 0.86 | 0.03 | -0.06 | 0.03 | 1.76 | 1.67 | 1.75 | -0.05 | -0.04 | -0.05 | 1.166 | 0.740 | 104.98 | 11.0 |
| 14.5 | 0.73 | 0.87 | 0.68 | 0.02 | 0.03 | 0.02 | 1.65 | 1.61 | 1.79 | -0.05 | 0.00 | 0.02 | 1.141 | 0.737 | 108.38 | 11.0 |
| 15.0 | 0.62 | 0.78 | 0.70 | 0.06 | -0.01 | 0.08 | 1.60 | 1.71 | 1.70 | 0.01 | -0.01 | 0.02 | 1.120 | 0.745 | 113.23 | 11.3 |
| 15.5 | 0.65 | 0.72 | 0.64 | -0.05 | 0.07 | -0.03 | 1.64 | 1.71 | 1.75 | 0.01 | 0.01 | 0.06 | 1.117 | 0.761 | 119.62 | 11.7 |
| 16.0 | 0.61 | 0.70 | 0.55 | -0.05 | -0.03 | -0.07 | 1.48 | 1.62 | 1.75 | 0.03 | 0.03 | 0.06 | 1.085 | 0.745 | 120.79 | 11.5 |
| 16.5 | 0.56 | 0.83 | 0.73 | -0.18 | 0.04 | -0.13 | 1.75 | 1.84 | 1.87 | -0.15 | -0.12 | 0.02 | 1.152 | 0.790 | 132.14 | 12.5 |
| 17.0 | 0.43 | 0.25 | 0.36 | 0.02 | 0.08 | 0.08 | 1.43 | 1.59 | 1.48 | -0.04 | 0.04 | -0.03 | 0.970 | 0.772 | 133.09 | 13.4 |
| 17.5 | 0.47 | 0.35 | 0.31 | 0.01 | 0.03 | 0.07 | 1.32 | 1.47 | 1.38 | -0.04 | 0.01 | 0.00 | 0.953 | 0.729 | 129.32 | 12.3 |
| 18.0 | 0.44 | 0.25 | 0.29 | -0.01 | -0.03 | 0.12 | 1.31 | 1.36 | 1.22 | -0.06 | 0.01 | 0.01 | 0.911 | 0.712 | 129.88 | 12.5 |
| 18.5 | 0.42 | 0.33 | 0.39 | 0.11 | 0.04 | 0.08 | 1.26 | 1.25 | 1.20 | -0.05 | 0.00 | 0.10 | 0.914 | 0.675 | 126.55 | 11.4 |
| 19.0 | 0.46 | 0.30 | 0.44 | 0.05 | 0.05 | 0.05 | 1.25 | 1.20 | 1.31 | 0.04 | 0.05 | 0.11 | 0.925 | 0.676 | 130.21 | 11.3 |
| 19.5 | 0.30 | 0.29 | 0.19 | 0.03 | 0.02 | -0.03 | 1.39 | 1.25 | 1.27 | 0.18 | 0.06 | 0.14 | 0.893 | 0.732 | 144.58 | 13.3 |
| 20.0 | 0.15 | 0.16 | 0.15 | -0.06 | -0.03 | -0.05 | 1.13 | 1.03 | 1.09 | 0.03 | 0.03 | 0.07 | 0.790 | 0.685 | 138.91 | 14.0 |
| 20.5 | 0.21 | 0.23 | 0.18 | -0.05 | -0.03 | -0.02 | 1.07 | 0.93 | 0.96 | 0.01 | 0.04 | 0.03 | 0.780 | 0.634 | 131.72 | 12.6 |
| 21.0 | 0.19 | 0.28 | 0.19 | -0.01 | -0.03 | -0.03 | 0.92 | 0.88 | 0.89 | -0.01 | 0.02 | 0.04 | 0.757 | 0.592 | 126.00 | 11.9 |
| 21.5 | 0.19 | 0.27 | 0.27 | -0.03 | -0.02 | -0.04 | 0.85 | 0.83 | 0.80 | 0.02 | 0.03 | 0.03 | 0.744 | 0.557 | 121.39 | 11.2 |
| 22.0 | 0.25 | 0.29 | 0.28 | -0.02 | -0.02 | -0.03 | 0.76 | 0.77 | 0.75 | 0.02 | 0.02 | 0.02 | 0.736 | 0.517 | 115.21 | 10.3 |
| 22.5 | 0.29 | 0.34 | 0.30 | -0.03 | -0.04 | -0.04 | 0.71 | 0.72 | 0.73 | 0.00 | 0.01 | 0.00 | 0.738 | 0.487 | 111.05 | 9.4 |
| 23.0 | 0.30 | 0.33 | 0.33 | -0.01 | -0.02 | -0.01 | 0.68 | 0.70 | 0.66 | 0.01 | 0.00 | 0.01 | 0.730 | 0.463 | 107.97 | 9.0 |
| 23.5 | 0.30 | 0.32 | 0.36 | -0.02 | -0.02 | -0.01 | 0.64 | 0.63 | 0.63 | 0.01 | -0.01 | -0.01 | 0.723 | 0.441 | 104.99 | 8.6 |
| 24.0 | 0.34 | 0.39 | 0.38 | -0.02 | -0.01 | -0.01 | 0.58 | 0.64 | 0.61 | 0.01 | 0.00 | 0.02 | 0.736 | 0.413 | 100.43 | 7.6 |
| 24.5 | 0.36 | 0.40 | 0.40 | -0.02 | -0.01 | -0.02 | 0.55 | 0.58 | 0.58 | -0.01 | -0.02 | 0.00 | 0.734 | 0.388 | 96.26 | 7.0 |
| 25.0 | 0.42 | 0.43 | 0.43 | -0.02 | 0.00 | -0.01 | 0.55 | 0.60 | 0.59 | 0.01 | -0.02 | -0.01 | 0.758 | 0.383 | 97.04 | 6.3 |

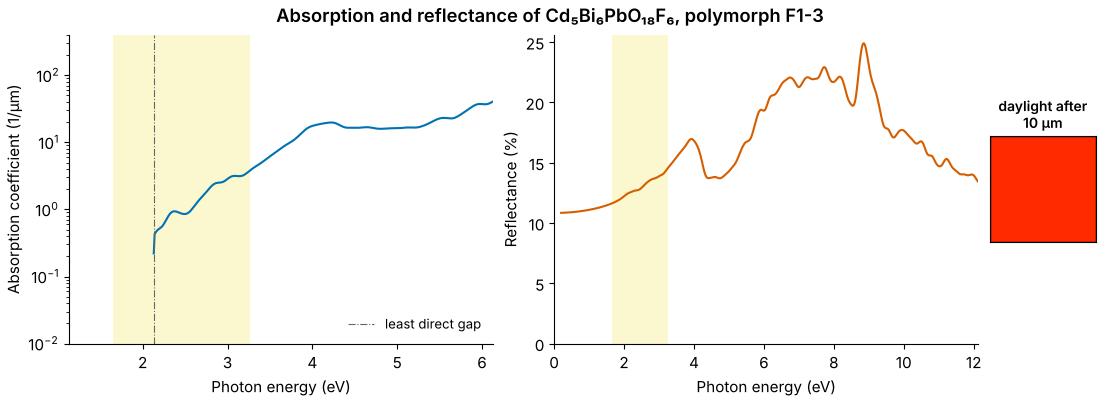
The absorption coefficient of the mean permittivity (left), and the reflectance face on as a mean over polarisations, smoothed by 0.05 eV (middle), moved up by 1.09 eV to HSE06's gap. Yellow marks the visible range. The square is the colour of daylight after 10 µm of the crystal, with no loss to reflection.

Daylight that has passed 10 µm of the crystal has the CIELAB coordinates L* 59, a* 79, b* 101, which is orange. With no shift it has L* 0, a* 0, b* 0, which is black. Daylight and the eye are the CIE's standards, D65 and the observer of 1931.

These are the most prominent peaks of the mean ε₂ between bands below 12 eV, after smoothing by 0.1 eV. The shares are those of the transitions within 0.25 eV of each, by the shells on which they start and end.

| Energy (eV) | ε₂ | Largest shares |
| --- | --- | --- |
| 4.12 | 1.96 | O p → O p 42%, O p → Bi s 11% and O p → Pb s 9% |
| 7.68 | 4.51 | O p → Bi p 24% and O p → O p 17% |
| 8.78 | 4.22 | O p → O p 20%, O p → Bi p 19% and Cd d → O p 10% |

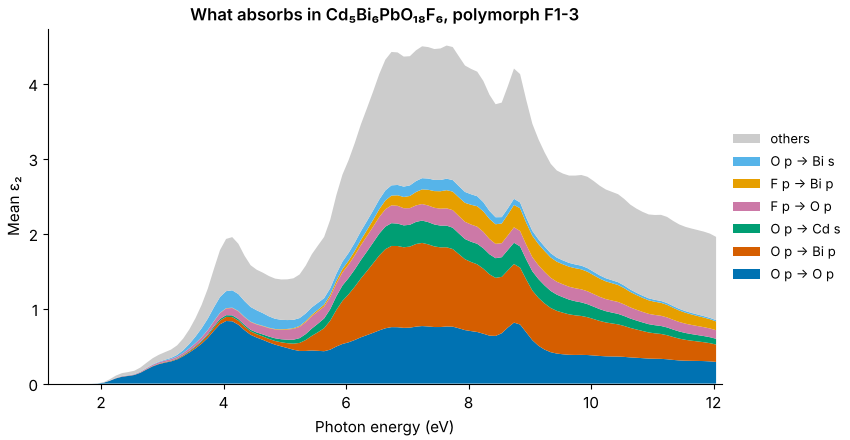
The mean ε₂, moved up by 1.09 eV to HSE06's gap, smoothed by 0.1 eV and split by the shells on which its transitions start and end. The shares are those at the coarser mesh's points, by the states' weights in the atoms' spheres.

#### Energy loss and films

A fast electron loses energy in proportion to −Im(1/ε), which peaks at a plasmon, where ε₁ passes through zero. A peak at which ε₁ stays far from zero comes from transitions between bands, and the main plasmon can lie above the range shown. Local fields, which are left out, move such peaks, and transitions above 30 eV count here only by their static part. The curve is highest near the end of its range, and isn't reliable there, since local fields can damp such a rise strongly and the calculated bands are running out.

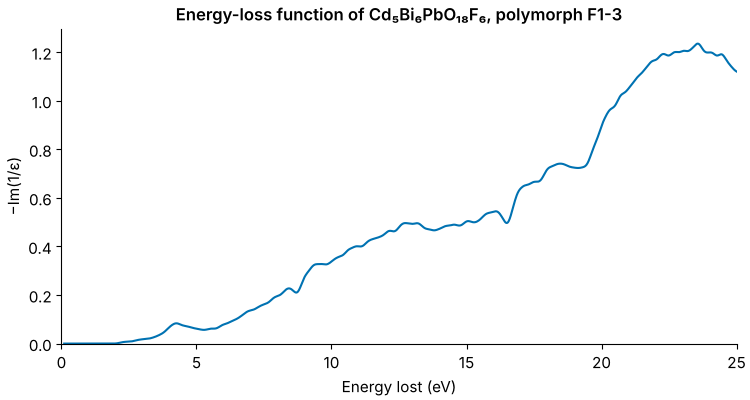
The loss function of the mean permittivity, as fast electrons would see it at small angles, moved up by 1.09 eV to HSE06's gap, smoothed by 0.1 eV.

A free-standing film of thickness d passes the share |(1 − r²) e^(iδ) / (1 − r² e^(2iδ))|² of the light, with r = (√ε − 1)/(√ε + 1) and δ = 2π √ε d/λ. The table gives it in %, for the mean permittivity.

| Wavelength (nm) | 50 nm | 200 nm | 1000 nm |
| --- | --- | --- | --- |
| 193 | 5.0 | 0.0 | 0.0 |
| 248 | 37.5 | 2.9 | 0.0 |
| 355 | 47.1 | 19.8 | 0.2 |
| 405 | 51.2 | 42.2 | 3.2 |
| 486 | 57.7 | 63.1 | 30.6 |
| 589 | 65.6 | 62.1 | 93.8 |
| 656 | 70.0 | 75.8 | 73.7 |
| 1064 | 85.0 | 78.3 | 80.0 |
| 1550 | 92.1 | 64.4 | 65.4 |
| 2500 | 96.8 | 72.1 | 66.3 |

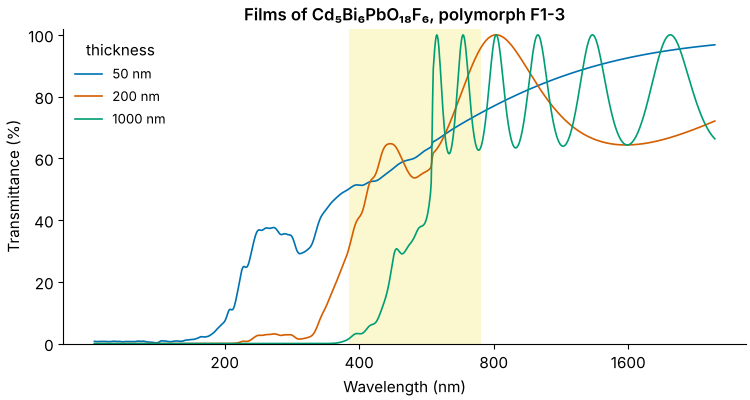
The transmittance of free-standing films of fine grains, with their interference fringes, moved up by 1.09 eV to HSE06's gap. Yellow marks the visible range.

#### Refractive index

Under the gap the principal indices are the roots of the tensor's eigenvalues, and the birefringence is the greatest less the least. The lattice's part, which lowers the index in the infrared, is left out.

| Wavelength (nm) | Least | Middle | Greatest | Mean | Birefringence |
| --- | --- | --- | --- | --- | --- |
| 656 | 2.024 | 2.063 | 2.088 | 2.058 | 0.064 |
| 1064 | 1.978 | 2.006 | 2.031 | 2.005 | 0.053 |
| 1550 | 1.966 | 1.992 | 2.017 | 1.992 | 0.051 |
| 2500 | 1.960 | 1.985 | 2.010 | 1.985 | 0.050 |
| 5000 | 1.957 | 1.982 | 2.007 | 1.982 | 0.049 |

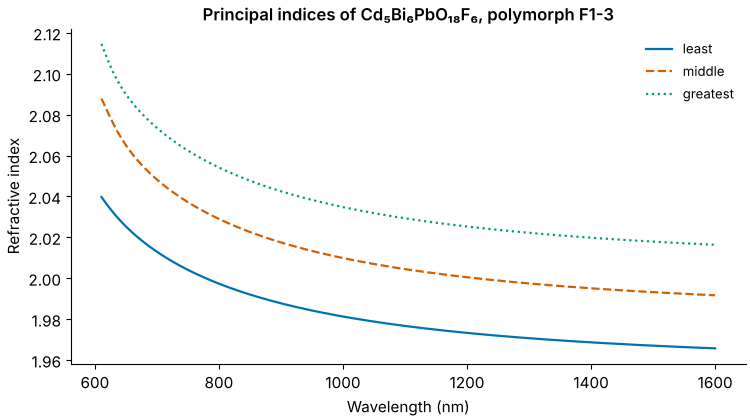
The three principal refractive indices where the crystal doesn't absorb by direct transitions, moved up by 1.09 eV to HSE06's gap. The lattice's part is left out.

Up to 1.60 eV the mean permittivity fits Sellmeier's form n² = 2.9026 + 1.0223 λ²/(λ² − 0.09743), with λ in µm, and misses by 1.2e-04 as a root mean square. From it come the group index, n − λ dn/dλ, and the dispersion of the group velocity, λ³/(2πc²) d²n/dλ². The lattice's part, which turns the dispersion negative in the infrared, is left out.

| Wavelength (nm) | Index | Group index | Dispersion (fs²/mm) |
| --- | --- | --- | --- |
| 1064 | 2.005 | 2.058 | 332 |
| 1550 | 1.992 | 2.015 | 196 |
| 2500 | 1.985 | 1.994 | 112 |

#### As a solar absorber

A film of thickness d with a mirror behind it absorbs the share 1 − exp(−2αd) of each energy in the standard spectrum AM1.5G (ASTM G173, 1000 W/m²), which gives its short-circuit current J. Its dark current is taken as the emission of a perfect absorber with its gap of 2.1247 eV, without spin–orbit coupling, at 300 K: J₀ = 2πq (kT)³ (x² + 2x + 2) exp(−x)/(h³c²) = 3.84e-30 mA/cm², with q the electron's charge and x the gap over kT. So a weak edge lowers the current, and isn't allowed to raise the open-circuit voltage, V = kT ln(J/J₀ + 1)/q. The efficiency is the greatest power on the diode's curve, J × V × the fill factor, over the sunlight's. All the sunlight above the gap would give 12.0 mA/cm² and 20.2%, which is Shockley and Queisser's limit. Defects, reflection and transport are left out.

| Thickness (nm) | J (mA/cm²) | Share of the light above the gap (%) | V (V) | Fill factor | Efficiency (%) |
| --- | --- | --- | --- | --- | --- |
| 50 | 1.74 | 15 | 1.765 | 0.924 | 2.8 |
| 100 | 3.05 | 25 | 1.780 | 0.925 | 5.0 |
| 200 | 4.93 | 41 | 1.792 | 0.925 | 8.2 |
| 500 | 8.02 | 67 | 1.805 | 0.926 | 13.4 |
| 1000 | 10.13 | 84 | 1.811 | 0.926 | 17.0 |
| 2000 | 11.42 | 95 | 1.814 | 0.926 | 19.2 |
| 5000 | 11.88 | 99 | 1.815 | 0.926 | 20.0 |

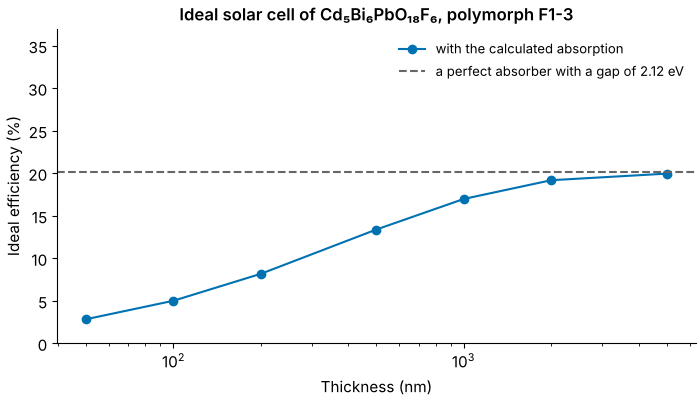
An ideal solar cell's efficiency against the film's thickness, with two passes of the light and a perfect absorber's dark current.

#### Error bars

Each value was found again from the coarser mesh's spectrum, and with the gap raised by its own error bar. Its error bar is the root of the sum of the two changes' squares. That covers the sampling of the Brillouin zone alone. The last column has each value with r²SCAN+rVV10's own gap, and so shows how much it hangs on the functional. Neither covers excitons, local fields or the lattice's motion.

|  | Finer mesh | Coarser mesh | Gap raised by its error bar | ± | With no shift |
| --- | --- | --- | --- | --- | --- |
| Mean electronic permittivity after the shift | 3.925 | 3.929 | 3.923 | 0.004 | 4.449 |
| Least principal permittivity | 3.828 | 3.821 | 3.826 | 0.007 | 4.311 |
| Greatest principal permittivity | 4.022 | 4.036 | 4.021 | 0.014 | 4.575 |
| Mean index at 1064 nm | 2.0052 | 2.0064 | 2.0047 | 0.0013 | – |
| Birefringence at 1064 nm without local fields | 0.0529 | 0.0587 | 0.0529 | 0.0057 | – |
| Energy at which absorption first reaches 1 per µm (eV) | 2.579 | 2.412 | 2.582 | 0.167 | 1.642 |
| Absorption 0.5 eV above the least direct gap (1/µm) | 1.22 | 1.33 | 1.22 | 0.11 | 0.69 |
| Absorption 1 eV above the least direct gap (1/µm) | 3.13 | 2.92 | 3.14 | 0.21 | 1.99 |
| Ideal solar efficiency of a 500 nm film (%) | 13.39 | 13.67 | 13.35 | 0.29 | 19.95 |
| Ideal solar efficiency of a 2 µm film (%) | 19.18 | 19.20 | 19.12 | 0.06 | 28.73 |
| Solar limit of a perfect absorber with the same gap (%) | 20.17 | 20.17 | 20.09 | 0.08 | 31.76 |
| Reflectance at 589 nm (%) | 12.47 | 12.52 | 12.46 | 0.05 | 15.11 |

The error bar of HSE06's gaps is the 0.0037 eV between its two meshes, and covers the mesh alone.

#### Limits

The shift rests on HSE06. Another hybrid can give another gap, which the error bars don't cover.

Local fields differ between the axes, so they can change the birefringence by far more than its error bar here. A self-consistent response to a field includes them, and this spectrum doesn't.

Gaussians at a few k-points give the absorption just above the edge as separate bumps, and what they spill under the least direct gap is cut from ε₂ but kept in ε₁. So the onset and any thin film's efficiency are rough.

Transitions within an open shell (d–d or f–f), which are weak but can set a crystal's colour, aren't described by independent electrons. Nor are the multiplets and the pull of a hole left in such a shell, so an edge that starts on one is rough.

HSE06's gap may not have fully settled, since a run with more cycles gives a slightly different one. The error bars don't cover that.





Further known sources of error: the limited number of empty bands; the electrons' incomplete convergence.

## Carrier masses of Cd5Bi6PbO18F6 (F1-3)

The bands are VASP's, in r²SCAN, with a Hubbard U where the polymorph has one.

The values are those of state F1-3, which stands for the polymorph.

### The bands

The cell, in Å, is the one relaxed in r²SCAN+rVV10, with 36 atoms. Tensors below are in its Cartesian frame, directions in square brackets are the nearest short multiples of its vectors, within 8°, and k-points are fractions of its reciprocal vectors.

```
    5.5447     0.0204     0.0078
   -0.2009     7.9577    -0.0657
   -2.6563    -0.3248    12.3015
```

The density was found in r²SCAN without spin–orbit coupling, in VASP, with plane waves to 500 eV on a 5×4×2 mesh. rVV10, which serves the forces, is left out. No Hubbard term is added. The moments were started opposed, as in the lowest of the calculated orders that fit this cell, and the cell ended with 0.0 μB. That state is kept at every temperature.

VASP printed these iterations, with the energy, its change and the residuals:

```
       N       E                     dE             d eps       ncg     rms          rms(c)
DAV:   1     0.675944247133E+04    0.67594E+04   -0.14884E+05 21168   0.254E+03
DAV:   2     0.122388726939E+04   -0.55356E+04   -0.52612E+04 20208   0.960E+02
DAV:   3    -0.430036401683E+03   -0.16539E+04   -0.15543E+04 24464   0.565E+02
DAV:   4    -0.780508125104E+03   -0.35047E+03   -0.33599E+03 30226   0.285E+02
DAV:   5    -0.808507981229E+03   -0.28000E+02   -0.27324E+02 31208   0.978E+01
DAV:   6    -0.810103814858E+03   -0.15958E+01   -0.15745E+01 31528   0.207E+01    0.482E+01
DAV:   7    -0.688938939164E+03    0.12116E+03   -0.26518E+01 25104   0.687E+01    0.408E+01
DAV:   8    -0.681919740872E+03    0.70192E+01   -0.83915E+01 33256   0.503E+01    0.321E+01
DAV:   9    -0.682535621595E+03   -0.61588E+00   -0.11376E+01 25960   0.206E+01    0.226E+01
DAV:  10    -0.684160912025E+03   -0.16253E+01   -0.55199E+00 30032   0.170E+01    0.135E+01
DAV:  11    -0.683009857715E+03    0.11511E+01   -0.25771E+00 28920   0.140E+01    0.362E+00
DAV:  12    -0.682937687938E+03    0.72170E-01   -0.14048E+00 31928   0.638E+00    0.109E+00
DAV:  13    -0.682936502163E+03    0.11858E-02   -0.10570E-01 28392   0.171E+00    0.870E-01
DAV:  14    -0.682936857635E+03   -0.35547E-03   -0.12452E-02 29632   0.771E-01    0.304E-01
DAV:  15    -0.682939725957E+03   -0.28683E-02   -0.56314E-03 29672   0.423E-01    0.185E-01
DAV:  16    -0.682939881101E+03   -0.15514E-03   -0.21285E-03 27176   0.369E-01    0.124E-01
DAV:  17    -0.682940033401E+03   -0.15230E-03   -0.44200E-04 20344   0.144E-01    0.463E-02
DAV:  18    -0.682940018555E+03    0.14846E-04   -0.12699E-04 11896   0.108E-01    0.316E-02
DAV:  19    -0.682940047463E+03   -0.28909E-04   -0.57801E-05 11752   0.818E-02    0.143E-02
DAV:  20    -0.682940048865E+03   -0.14012E-05   -0.59089E-05 11416   0.569E-02
   1 F= -.68294005E+03 E0= -.68294005E+03  d E =-.756177-104  mag=     0.0000
```

Transport needs the bands' slopes within a few kT of each edge, which a uniform mesh smooths over where a valley is narrow. So the levels were found on an 8×6×4 mesh. No band bends sharply enough near an edge to need a finer spacing there. The mesh has 100 distinct k-points. 30 valence and 6 conduction levels come within 1.2 eV of the edges, and BoltzTraP2 fitted each by a Fourier series that reaches 91 Å in real space. The density, the levels and the fit took 7085 s on 16 CPUs (AMD EPYC).

These are the levels in eV that VASP returned at those k-points, beginning with the nearest to either edge. V1 is the highest valence level and C1 the lowest conduction level.

| k | V3 | V2 | V1 | C1 | C2 | C3 |
| --- | --- | --- | --- | --- | --- | --- |
| (0.5, 0, 0.5) | 1.7385 | 1.9472 | 1.9473 | 3.2713 | 3.4446 | 3.9157 |
| (0, 0, 0) | 1.7391 | 1.9270 | 1.9399 | 2.9661 | 3.4296 | 3.8213 |
| (0.5, 0, 0.25) | 1.7454 | 1.9464 | 1.9469 | 3.2726 | 3.4446 | 3.9162 |
| (0.5, 0, 0) | 1.7522 | 1.9455 | 1.9466 | 3.2740 | 3.4446 | 3.9163 |
| (0, 0, 0.5) | 1.7467 | 1.9380 | 1.9461 | 2.9708 | 3.4309 | 3.8243 |
| (0, 0.167, 0) | 1.7360 | 1.9141 | 1.9271 | 2.9682 | 3.4321 | 3.8153 |
| (0, 0, 0.25) | 1.7422 | 1.9321 | 1.9429 | 2.9683 | 3.4303 | 3.8229 |
| (0, 0.167, −0.25) | 1.7331 | 1.9222 | 1.9338 | 2.9703 | 3.4325 | 3.8209 |
| (0, 0.167, 0.25) | 1.7413 | 1.9141 | 1.9245 | 2.9708 | 3.4326 | 3.8161 |
| (0, 0.167, 0.5) | 1.7399 | 1.9229 | 1.9316 | 2.9729 | 3.4330 | 3.8216 |
| (0, 0.333, 0) | 1.7263 | 1.8868 | 1.8983 | 2.9734 | 3.4385 | 3.7952 |
| (0, 0.333, −0.25) | 1.7176 | 1.8940 | 1.9057 | 2.9756 | 3.4384 | 3.8090 |
| (0, 0.333, 0.25) | 1.7298 | 1.8847 | 1.8947 | 2.9761 | 3.4387 | 3.8015 |
| (0, 0.5, 0) | 1.7171 | 1.8712 | 1.8811 | 2.9762 | 3.4426 | 3.7789 |
| (0, 0.333, 0.5) | 1.7225 | 1.8922 | 1.9020 | 2.9784 | 3.4386 | 3.8158 |
| (0, 0.5, 0.25) | 1.7112 | 1.8735 | 1.8837 | 2.9789 | 3.4424 | 3.7948 |
| (0.375, 0, 0.5) | 1.7524 | 1.9326 | 1.9331 | 3.2207 | 3.4403 | 3.9075 |
| (0.375, 0, 0.25) | 1.7663 | 1.9309 | 1.9328 | 3.2224 | 3.4404 | 3.9072 |
| (0.375, 0, −0.25) | 1.7511 | 1.9326 | 1.9328 | 3.2196 | 3.4403 | 3.9073 |
| (0.375, 0, 0) | 1.7649 | 1.9310 | 1.9326 | 3.2214 | 3.4406 | 3.9071 |
| (0, 0.5, 0.5) | 1.7044 | 1.8757 | 1.8860 | 2.9815 | 3.4423 | 3.8129 |
| (0.125, 0, 0.5) | 1.7633 | 1.9244 | 1.9300 | 3.0080 | 3.4319 | 3.8459 |
| (0.125, 0, 0.25) | 1.7604 | 1.9233 | 1.9297 | 3.0066 | 3.4321 | 3.8436 |
| (0.375, −0.167, 0.5) | 1.7664 | 1.9218 | 1.9252 | 3.2165 | 3.4419 | 3.9043 |
| (0.375, −0.167, −0.25) | 1.7708 | 1.9238 | 1.9252 | 3.2157 | 3.4417 | 3.9041 |
| (0.375, −0.167, 0) | 1.7816 | 1.9229 | 1.9251 | 3.2175 | 3.4423 | 3.9040 |
| (0.375, −0.167, 0.25) | 1.7777 | 1.9208 | 1.9251 | 3.2182 | 3.4426 | 3.9041 |
| (0.5, 0.167, 0.25) | 1.7559 | 1.9221 | 1.9244 | 3.2697 | 3.4448 | 3.9129 |
| (0.125, 0, −0.25) | 1.7621 | 1.9170 | 1.9242 | 3.0053 | 3.4311 | 3.8443 |
| (0.5, 0.167, 0.5) | 1.7483 | 1.9219 | 1.9242 | 3.2681 | 3.4450 | 3.9129 |
| (0.5, 0.167, 0) | 1.7584 | 1.9205 | 1.9240 | 3.2708 | 3.4449 | 3.9134 |
| (0.5, 0.167, −0.25) | 1.7506 | 1.9203 | 1.9238 | 3.2693 | 3.4452 | 3.9137 |
| (0.125, 0, 0) | 1.7604 | 1.9159 | 1.9236 | 3.0039 | 3.4312 | 3.8421 |
| (0.125, 0.167, 0.5) | 1.7034 | 1.9180 | 1.9228 | 3.0134 | 3.4332 | 3.8478 |
| (0.125, 0.167, 0.25) | 1.7054 | 1.9120 | 1.9181 | 3.0118 | 3.4335 | 3.8421 |
| (0.125, −0.333, 0) | 1.7771 | 1.8778 | 1.8903 | 2.9959 | 3.4399 | 3.8254 |
| (0.125, 0.167, −0.25) | 1.7032 | 1.9113 | 1.9164 | 3.0110 | 3.4331 | 3.8457 |
| (0.125, −0.167, 0) | 1.7936 | 1.9013 | 1.9117 | 2.9975 | 3.4341 | 3.8374 |
| (0.125, −0.167, 0.25) | 1.7927 | 1.9068 | 1.9151 | 3.0005 | 3.4350 | 3.8404 |
| (0.125, −0.333, −0.25) | 1.7816 | 1.8715 | 1.8795 | 2.9988 | 3.4401 | 3.8299 |
| (0.25, 0, 0.25) | 1.7793 | 1.9136 | 1.9142 | 3.1074 | 3.4355 | 3.8838 |
| (0.125, −0.333, 0.25) | 1.7771 | 1.8820 | 1.8928 | 2.9992 | 3.4404 | 3.8336 |
| (0.125, −0.167, −0.25) | 1.7968 | 1.8965 | 1.9054 | 2.9995 | 3.4343 | 3.8384 |
| (0.25, 0, 0.5) | 1.7699 | 1.9125 | 1.9128 | 3.1073 | 3.4348 | 3.8852 |
| (0.125, 0.167, 0) | 1.7057 | 1.9055 | 1.9115 | 3.0093 | 3.4334 | 3.8401 |
| (0.125, 0.5, 0) | 1.7148 | 1.8718 | 1.8808 | 3.0019 | 3.4435 | 3.8181 |
| (0.125, −0.333, 0.5) | 1.7820 | 1.8753 | 1.8816 | 3.0022 | 3.4407 | 3.8384 |
| (0.125, −0.167, 0.5) | 1.7968 | 1.9015 | 1.9082 | 3.0026 | 3.4351 | 3.8414 |
| (0.25, 0, 0) | 1.7740 | 1.9098 | 1.9103 | 3.1048 | 3.4352 | 3.8818 |
| (0.25, 0, −0.25) | 1.7653 | 1.9096 | 1.9097 | 3.1048 | 3.4346 | 3.8831 |
| (0.125, 0.5, 0.25) | 1.7127 | 1.8760 | 1.8867 | 3.0051 | 3.4433 | 3.8283 |
| (0.125, 0.5, −0.25) | 1.7210 | 1.8722 | 1.8753 | 3.0057 | 3.4434 | 3.8297 |
| (0.125, 0.5, 0.5) | 1.7189 | 1.8766 | 1.8814 | 3.0089 | 3.4433 | 3.8409 |
| (0.125, 0.333, 0) | 1.6783 | 1.8845 | 1.8899 | 3.0092 | 3.4397 | 3.8293 |
| (0.25, −0.167, 0) | 1.8108 | 1.9029 | 1.9040 | 3.0976 | 3.4380 | 3.8801 |
| (0.25, −0.167, 0.25) | 1.8129 | 1.9016 | 1.9030 | 3.1002 | 3.4387 | 3.8823 |
| (0.25, −0.167, −0.25) | 1.8002 | 1.9017 | 1.9026 | 3.0974 | 3.4374 | 3.8814 |
| (0.125, 0.333, 0.25) | 1.6721 | 1.8891 | 1.8969 | 3.0118 | 3.4393 | 3.8346 |
| (0.25, −0.167, 0.5) | 1.8018 | 1.8999 | 1.9014 | 3.1000 | 3.4382 | 3.8837 |
| (0.375, 0.167, 0.25) | 1.7475 | 1.8976 | 1.9012 | 3.2187 | 3.4409 | 3.9063 |
| (0.125, 0.333, −0.25) | 1.6802 | 1.8904 | 1.8930 | 3.0122 | 3.4394 | 3.8401 |
| (0.125, 0.333, 0.5) | 1.6747 | 1.8953 | 1.8998 | 3.0148 | 3.4389 | 3.8457 |
| (0.375, 0.167, 0.5) | 1.7399 | 1.8971 | 1.8998 | 3.2169 | 3.4412 | 3.9070 |
| (0.375, 0.167, 0) | 1.7460 | 1.8950 | 1.8995 | 3.2171 | 3.4416 | 3.9067 |
| (0.375, 0.167, −0.25) | 1.7383 | 1.8944 | 1.8981 | 3.2153 | 3.4418 | 3.9076 |
| (0.25, 0.167, 0.25) | 1.7143 | 1.8964 | 1.8974 | 3.1074 | 3.4364 | 3.8847 |
| (0.25, 0.167, 0.5) | 1.7095 | 1.8941 | 1.8965 | 3.1079 | 3.4361 | 3.8876 |
| (0.375, −0.333, 0.25) | 1.7576 | 1.8849 | 1.8929 | 3.2083 | 3.4454 | 3.8993 |
| (0.375, −0.333, 0) | 1.7657 | 1.8862 | 1.8917 | 3.2072 | 3.4452 | 3.8996 |
| (0.25, 0.167, 0) | 1.7115 | 1.8884 | 1.8900 | 3.1044 | 3.4369 | 3.8830 |
| (0.25, 0.167, −0.25) | 1.7087 | 1.8866 | 1.8896 | 3.1048 | 3.4366 | 3.8857 |
| (0.375, −0.333, 0.5) | 1.7566 | 1.8811 | 1.8895 | 3.2063 | 3.4451 | 3.9000 |
| (0.375, −0.333, −0.25) | 1.7648 | 1.8822 | 1.8883 | 3.2052 | 3.4448 | 3.9006 |
| (0.25, −0.333, 0.25) | 1.7886 | 1.8818 | 1.8838 | 3.0916 | 3.4435 | 3.8797 |
| (0.25, −0.333, 0) | 1.7914 | 1.8813 | 1.8832 | 3.0878 | 3.4427 | 3.8774 |
| (0.5, 0.333, 0) | 1.7541 | 1.8741 | 1.8825 | 3.2630 | 3.4461 | 3.9079 |
| (0.5, 0.333, 0.25) | 1.7556 | 1.8738 | 1.8812 | 3.2619 | 3.4460 | 3.9072 |
| (0.5, 0.333, −0.25) | 1.7513 | 1.8722 | 1.8808 | 3.2613 | 3.4465 | 3.9079 |
| (0.5, 0.333, 0.5) | 1.7531 | 1.8719 | 1.8796 | 3.2602 | 3.4464 | 3.9070 |
| (0.25, −0.333, 0.5) | 1.7825 | 1.8739 | 1.8795 | 3.0916 | 3.4432 | 3.8835 |
| (0.25, −0.333, −0.25) | 1.7868 | 1.8747 | 1.8769 | 3.0879 | 3.4425 | 3.8811 |
| (0.25, 0.333, 0.25) | 1.6875 | 1.8713 | 1.8719 | 3.1002 | 3.4412 | 3.8824 |
| (0.25, 0.333, 0.5) | 1.6905 | 1.8662 | 1.8701 | 3.1013 | 3.4411 | 3.8875 |
| (0.25, 0.5, 0.25) | 1.7281 | 1.8665 | 1.8676 | 3.0913 | 3.4449 | 3.8787 |
| (0.25, 0.5, 0) | 1.7307 | 1.8630 | 1.8660 | 3.0867 | 3.4450 | 3.8770 |
| (0.25, 0.333, 0) | 1.6915 | 1.8649 | 1.8654 | 3.0961 | 3.4419 | 3.8810 |
| (0.25, 0.333, −0.25) | 1.6951 | 1.8595 | 1.8640 | 3.0972 | 3.4419 | 3.8860 |
| (0.5, 0.5, 0) | 1.7446 | 1.8531 | 1.8626 | 3.2581 | 3.4469 | 3.9052 |
| (0.25, 0.5, 0.5) | 1.7301 | 1.8572 | 1.8623 | 3.0922 | 3.4450 | 3.8848 |
| (0.5, 0.5, 0.25) | 1.7465 | 1.8501 | 1.8594 | 3.2567 | 3.4471 | 3.9046 |
| (0.375, 0.333, 0.25) | 1.7398 | 1.8519 | 1.8591 | 3.2099 | 3.4438 | 3.9018 |
| (0.25, 0.5, −0.25) | 1.7339 | 1.8550 | 1.8586 | 3.0875 | 3.4449 | 3.8830 |
| (0.375, 0.333, 0) | 1.7406 | 1.8505 | 1.8575 | 3.2077 | 3.4443 | 3.9029 |
| (0.375, 0.5, 0.25) | 1.7403 | 1.8486 | 1.8571 | 3.2037 | 3.4463 | 3.8980 |
| (0.375, 0.5, 0) | 1.7463 | 1.8503 | 1.8567 | 3.2017 | 3.4462 | 3.8990 |
| (0.5, 0.5, 0.5) | 1.7488 | 1.8469 | 1.8562 | 3.2554 | 3.4474 | 3.9040 |
| (0.375, 0.333, 0.5) | 1.7408 | 1.8471 | 1.8550 | 3.2080 | 3.4442 | 3.9030 |
| (0.375, 0.333, −0.25) | 1.7420 | 1.8452 | 1.8533 | 3.2058 | 3.4447 | 3.9041 |
| (0.375, 0.5, 0.5) | 1.7444 | 1.8409 | 1.8510 | 3.2016 | 3.4465 | 3.8993 |
| (0.375, 0.5, −0.25) | 1.7507 | 1.8424 | 1.8507 | 3.1996 | 3.4464 | 3.9004 |

BoltzTraP2 returned 1.9473 eV for the valence band's top and 2.9661 eV for the conduction band's bottom. Their difference is a gap of 1.019 eV, against 1.018 eV in the run that relaxed the cell, which had rVV10 and other settings. The gap is left as it is, with no hybrid's correction.

A series can swing between its points, so 32 further k-points beside the edges were calculated and kept out of the fit:

| k | V1 calculated | V1 fitted | C1 calculated | C1 fitted |
| --- | --- | --- | --- | --- |
| (0.004, −0.012, −0.011) | 1.9398 | 1.9398 | 2.9661 | 2.9661 |
| (−0.02, −0.009, 0.028) | 1.9395 | 1.9394 | 2.9671 | 2.9672 |
| (−0.012, 0.032, −0.071) | 1.9400 | 1.9400 | 2.9665 | 2.9666 |
| (−0.051, 0.059, 0.057) | 1.9343 | 1.9338 | 2.9715 | 2.9716 |
| (0.004, −0.012, 0.239) | 1.9430 | 1.9430 | 2.9682 | 2.9682 |
| (−0.02, −0.009, 0.278) | 1.9428 | 1.9428 | 2.9696 | 2.9696 |
| (−0.012, 0.032, 0.179) | 1.9397 | 1.9396 | 2.9676 | 2.9676 |
| (−0.051, 0.059, 0.307) | 1.9354 | 1.9350 | 2.9744 | 2.9744 |
| (0.004, −0.012, 0.489) | 1.9460 | 1.9460 | 2.9708 | 2.9708 |
| (−0.02, −0.009, −0.472) | 1.9457 | 1.9457 | 2.9718 | 2.9718 |
| (−0.012, 0.032, 0.429) | 1.9442 | 1.9443 | 2.9708 | 2.9708 |
| (−0.051, 0.059, −0.443) | 1.9403 | 1.9402 | 2.9760 | 2.9761 |
| (0.004, 0.155, −0.011) | 1.9290 | 1.9291 | 2.9682 | 2.9682 |
| (−0.02, 0.158, 0.028) | 1.9269 | 1.9267 | 2.9677 | 2.9677 |
| (−0.012, 0.199, −0.071) | 1.9243 | 1.9242 | 2.9686 | 2.9686 |
| (−0.051, 0.226, 0.057) | 1.9124 | 1.9117 | 2.9718 | 2.9719 |
| (0.004, 0.155, −0.261) | 1.9355 | 1.9355 | 2.9704 | 2.9704 |
| (−0.02, 0.158, −0.222) | 1.9336 | 1.9335 | 2.9694 | 2.9694 |
| (−0.012, 0.199, −0.321) | 1.9290 | 1.9288 | 2.9717 | 2.9717 |
| (−0.051, 0.226, −0.193) | 1.9201 | 1.9197 | 2.9730 | 2.9732 |
| (−0.496, −0.012, −0.011) | 1.9465 | 1.9464 | 3.2739 | 3.2739 |
| (0.48, −0.009, 0.028) | 1.9463 | 1.9463 | 3.2726 | 3.2726 |
| (0.488, 0.032, −0.071) | 1.9452 | 1.9452 | 3.2730 | 3.2731 |
| (0.449, 0.059, 0.057) | 1.9385 | 1.9383 | 3.2642 | 3.2642 |
| (−0.496, −0.012, 0.239) | 1.9467 | 1.9467 | 3.2725 | 3.2726 |
| (0.48, −0.009, 0.278) | 1.9465 | 1.9466 | 3.2713 | 3.2713 |
| (0.488, 0.032, 0.179) | 1.9454 | 1.9453 | 3.2727 | 3.2727 |
| (0.449, 0.059, 0.307) | 1.9388 | 1.9387 | 3.2634 | 3.2632 |
| (−0.496, −0.012, 0.489) | 1.9471 | 1.9471 | 3.2712 | 3.2712 |
| (0.48, −0.009, −0.472) | 1.9471 | 1.9470 | 3.2699 | 3.2699 |
| (0.488, 0.032, 0.429) | 1.9457 | 1.9457 | 3.2708 | 3.2709 |
| (0.449, 0.059, −0.443) | 1.9390 | 1.9388 | 3.2615 | 3.2615 |

Over all the bands, weighted by how near each level is to its edge, the root mean square miss is 0.4 meV. The series doesn't overshoot the calculated edges.

### Valleys and band edges

A valley is a minimum of a band's distance from the gap. Minima with a barrier of under 15 meV between them count as one valley, which is placed at a point of symmetry if it holds one, and its depth is that of its lowest point. These lie within 0.3 eV of their edge. Copies are those that symmetry makes, less any that are joined in that way, and more copies or bands hold more carriers at the same energy. Each band here holds one electron to a cell, since the two spins are counted apart.

| Carriers | k | Depth (eV) | Copies | Bands |
| --- | --- | --- | --- | --- |
| holes | (0.5, 0, 0.5) | 0.000 | 1 | 2 |
| holes | (0, 0, 0.5) | 0.001 | 1 | 2 |
| holes | (−0.236, 0.167, −0.222) | 0.133 | 2 | 2 |
| holes | (0, 0.5, 0.5) | 0.294 | 1 | 2 |
| electrons | (0, 0, 0) | 0.000 | 1 | 1 |

The highest valence band is 0.11 eV wide among the calculated points, and the lowest conduction band 0.31 eV.

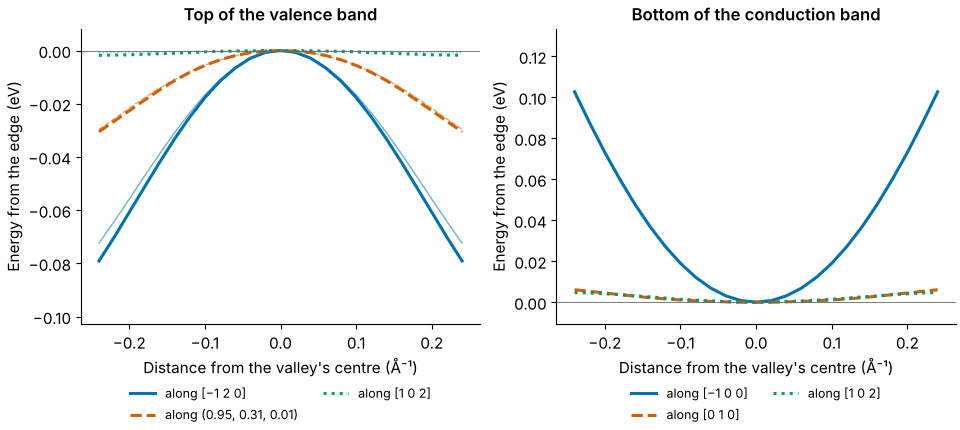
The interpolated bands of Cd5Bi6PbO18F6 (F1-3) near each edge, in r²SCAN, along the three principal axes of that side's conductivity. Thick lines are the band at the edge, and thin ones any of the next three that come into view. The two panels have their own scales.

The band at the holes' edge, in eV from that edge, through k = (0.5, 0, 0.5):

| Distance (Å⁻¹) | Along [−1 2 0] | Along (0.95, 0.31, 0.01) | Along [1 0 2] |
| --- | --- | --- | --- |
| −0.24 | −0.0791 | −0.0305 | −0.0018 |
| −0.22 | −0.0702 | −0.0266 | −0.0017 |
| −0.20 | −0.0608 | −0.0226 | −0.0016 |
| −0.18 | −0.0514 | −0.0187 | −0.0014 |
| −0.16 | −0.0421 | −0.0148 | −0.0012 |
| −0.14 | −0.0332 | −0.0113 | −0.0010 |
| −0.12 | −0.0250 | −0.0082 | −0.0008 |
| −0.10 | −0.0177 | −0.0056 | −0.0005 |
| −0.08 | −0.0115 | −0.0035 | −0.0003 |
| −0.06 | −0.0066 | −0.0019 | −0.0002 |
| −0.04 | −0.0029 | −0.0008 | −0.0001 |
| −0.02 | −0.0007 | −0.0002 | 0.0000 |
| 0.00 | 0.0000 | 0.0000 | 0.0000 |
| 0.02 | −0.0007 | −0.0002 | 0.0000 |
| 0.04 | −0.0029 | −0.0008 | −0.0001 |
| 0.06 | −0.0066 | −0.0019 | −0.0002 |
| 0.08 | −0.0115 | −0.0035 | −0.0003 |
| 0.10 | −0.0177 | −0.0056 | −0.0005 |
| 0.12 | −0.0250 | −0.0082 | −0.0008 |
| 0.14 | −0.0332 | −0.0113 | −0.0010 |
| 0.16 | −0.0421 | −0.0148 | −0.0012 |
| 0.18 | −0.0514 | −0.0187 | −0.0014 |
| 0.20 | −0.0608 | −0.0226 | −0.0016 |
| 0.22 | −0.0702 | −0.0266 | −0.0017 |
| 0.24 | −0.0791 | −0.0305 | −0.0018 |

Its rise is its mean move away from the gap at ±0.04 Å⁻¹, and a parabola has m/mₑ = 3.81 eV Å² × k² over that rise. These masses are the fitted series' at this one point, and the next section's average over all the warm carriers.

| Along | Rise (meV) | Mass (mₑ) |
| --- | --- | --- |
| [−1 2 0] | 2.90 | 2.1 |
| (0.95, 0.31, 0.01) | 0.80 | 7.6 |
| [1 0 2] | 0.10 | flat |

The band at the electrons' edge, in eV from that edge, through k = (0, 0, 0):

| Distance (Å⁻¹) | Along [−1 0 0] | Along [0 1 0] | Along [1 0 2] |
| --- | --- | --- | --- |
| −0.24 | 0.1027 | 0.0061 | 0.0047 |
| −0.22 | 0.0875 | 0.0053 | 0.0045 |
| −0.20 | 0.0731 | 0.0045 | 0.0041 |
| −0.18 | 0.0599 | 0.0037 | 0.0037 |
| −0.16 | 0.0477 | 0.0029 | 0.0031 |
| −0.14 | 0.0368 | 0.0022 | 0.0026 |
| −0.12 | 0.0272 | 0.0016 | 0.0020 |
| −0.10 | 0.0190 | 0.0011 | 0.0014 |
| −0.08 | 0.0122 | 0.0007 | 0.0010 |
| −0.06 | 0.0069 | 0.0004 | 0.0006 |
| −0.04 | 0.0031 | 0.0002 | 0.0003 |
| −0.02 | 0.0008 | 0.0000 | 0.0001 |
| 0.00 | 0.0000 | 0.0000 | 0.0000 |
| 0.02 | 0.0008 | 0.0000 | 0.0001 |
| 0.04 | 0.0031 | 0.0002 | 0.0003 |
| 0.06 | 0.0069 | 0.0004 | 0.0006 |
| 0.08 | 0.0122 | 0.0007 | 0.0010 |
| 0.10 | 0.0190 | 0.0011 | 0.0014 |
| 0.12 | 0.0272 | 0.0016 | 0.0020 |
| 0.14 | 0.0368 | 0.0022 | 0.0026 |
| 0.16 | 0.0477 | 0.0029 | 0.0031 |
| 0.18 | 0.0599 | 0.0037 | 0.0037 |
| 0.20 | 0.0731 | 0.0045 | 0.0041 |
| 0.22 | 0.0875 | 0.0053 | 0.0045 |
| 0.24 | 0.1027 | 0.0061 | 0.0047 |

Its rises and masses are found in the same way. A rise that is smaller than the fit's miss gives only a rough mass.

| Along | Rise (meV) | Mass (mₑ) |
| --- | --- | --- |
| [−1 0 0] | 3.10 | 2.0 |
| [0 1 0] | 0.20 | flat |
| [1 0 2] | 0.30 | 20 |

### Effective masses

The mass that counts for conduction averages over every valley and band that the carriers occupy. With one time τ between collisions, σ = ne²τ/m, so the calculated σ/τ and n give the tensor 1/m without any knowledge of τ.

For holes at 300 K, BoltzTraP2 returned these densities and conductivities, with σ/τ in 10¹⁶ S/(m s):

| Fermi level into the band (eV) | Holes per cm³ | xx | xy | xz | yy | yz | zz |
| --- | --- | --- | --- | --- | --- | --- | --- |
| −0.290 | 1.04×10¹⁶ | 0.0022 | −0.0009 | 0.0000 | 0.0048 | −0.0001 | 0.0002 |
| −0.270 | 2.25×10¹⁶ | 0.0047 | −0.0021 | 0.0001 | 0.0103 | −0.0002 | 0.0003 |
| −0.250 | 4.88×10¹⁶ | 0.0101 | −0.0044 | 0.0002 | 0.0224 | −0.0003 | 0.0007 |
| −0.230 | 1.06×10¹⁷ | 0.0219 | −0.0096 | 0.0005 | 0.0486 | −0.0007 | 0.0016 |
| −0.210 | 2.29×10¹⁷ | 0.0475 | −0.0209 | 0.0011 | 0.1053 | −0.0015 | 0.0035 |
| −0.190 | 4.97×10¹⁷ | 0.1029 | −0.0453 | 0.0023 | 0.2283 | −0.0033 | 0.0075 |
| −0.170 | 1.08×10¹⁸ | 0.2230 | −0.0981 | 0.0051 | 0.4946 | −0.0072 | 0.0163 |
| −0.150 | 2.33×10¹⁸ | 0.4828 | −0.2123 | 0.0110 | 1.0711 | −0.0157 | 0.0352 |
| −0.130 | 5.05×10¹⁸ | 1.0439 | −0.4589 | 0.0238 | 2.3167 | −0.0339 | 0.0762 |
| −0.110 | 1.09×10¹⁹ | 2.2502 | −0.9890 | 0.0513 | 4.9985 | −0.0730 | 0.1643 |
| −0.090 | 2.35×10¹⁹ | 4.8197 | −2.1170 | 0.1101 | 10.7273 | −0.1562 | 0.3528 |
| −0.070 | 5.03×10¹⁹ | 10.1854 | −4.4679 | 0.2331 | 22.7636 | −0.3289 | 0.7489 |

Between those rows, the 1.0×10¹⁷ holes per cm³ of a net doping of 10¹⁷ have this σ/τ, in the same unit:

```
    0.020702    -0.009104     0.000472
   -0.009104     0.045910    -0.000673
    0.000472    -0.000673     0.001509
```

Dividing by ne²/mₑ = 0.2818, also in that unit, gives 1/m in 1/mₑ:

```
    0.07347    -0.03231     0.00167
   -0.03231     0.16292    -0.00239
    0.00167    -0.00239     0.00535
```

Its principal masses are 5.8 along [−1 2 0], 16 along (0.95, 0.31, 0.01) and over 30 along [1 0 2]. The conductivity mass of grains side by side is their harmonic mean, 12.4 mₑ. The Fermi level lies 0.231 eV from the edge, inside the gap, where one parabolic band of free electrons would hold 3.24×10¹⁵ per cm³. The density-of-states mass is therefore (1.00×10¹⁷/3.24×10¹⁵)^(2/3) = 9.83 mₑ.

With four different tenths of the k-points left out of the fit, though never the two at the edges, the conductivity mass is 12.44, 12.46, 12.46 and 12.43. Its largest change, 0.051 mₑ, is taken as the error from the sampling.

For electrons at 300 K, BoltzTraP2 returned these densities and conductivities, with σ/τ in 10¹⁶ S/(m s):

| Fermi level into the band (eV) | Electrons per cm³ | xx | xy | xz | yy | yz | zz |
| --- | --- | --- | --- | --- | --- | --- | --- |
| −0.259 | 1.26×10¹⁶ | 0.0151 | 0.0003 | 0.0000 | 0.0002 | 0.0000 | 0.0001 |
| −0.239 | 2.73×10¹⁶ | 0.0328 | 0.0007 | 0.0000 | 0.0005 | 0.0000 | 0.0002 |
| −0.219 | 5.92×10¹⁶ | 0.0710 | 0.0016 | 0.0000 | 0.0010 | 0.0000 | 0.0004 |
| −0.199 | 1.28×10¹⁷ | 0.1539 | 0.0034 | 0.0001 | 0.0021 | 0.0000 | 0.0009 |
| −0.179 | 2.78×10¹⁷ | 0.3335 | 0.0073 | 0.0002 | 0.0046 | 0.0000 | 0.0020 |
| −0.159 | 6.03×10¹⁷ | 0.7223 | 0.0158 | 0.0004 | 0.0100 | −0.0001 | 0.0043 |
| −0.139 | 1.30×10¹⁸ | 1.5635 | 0.0341 | 0.0008 | 0.0216 | −0.0002 | 0.0094 |
| −0.119 | 2.82×10¹⁸ | 3.3787 | 0.0735 | 0.0017 | 0.0466 | −0.0005 | 0.0202 |
| −0.099 | 6.07×10¹⁸ | 7.2751 | 0.1576 | 0.0036 | 0.0999 | −0.0010 | 0.0432 |
| −0.079 | 1.30×10¹⁹ | 15.5465 | 0.3335 | 0.0080 | 0.2116 | −0.0021 | 0.0912 |
| −0.059 | 2.73×10¹⁹ | 32.7032 | 0.6874 | 0.0180 | 0.4365 | −0.0045 | 0.1872 |
| −0.039 | 5.58×10¹⁹ | 66.6795 | 1.3461 | 0.0408 | 0.8558 | −0.0088 | 0.3628 |

Between those rows, the 1.0×10¹⁷ electrons per cm³ of a net doping of 10¹⁷ have this σ/τ, in the same unit:

```
    0.119836     0.002617     0.000059
    0.002617     0.001659    -0.000017
    0.000059    -0.000017     0.000719
```

Dividing by ne²/mₑ = 0.2818, also in that unit, gives 1/m in 1/mₑ:

```
    0.42526     0.00929     0.00021
    0.00929     0.00589    -0.00006
    0.00021    -0.00006     0.00255
```

Its principal masses are 2.4 along [1 0 0], over 30 along [0 1 0] and over 30 along [1 0 2]. The conductivity mass of grains side by side is their harmonic mean, 6.92 mₑ. The Fermi level lies 0.205 eV from the edge, inside the gap, where one parabolic band of free electrons would hold 8.93×10¹⁵ per cm³. The density-of-states mass is therefore (1.00×10¹⁷/8.93×10¹⁵)^(2/3) = 5.01 mₑ.

With four different tenths of the k-points left out of the fit, though never the two at the edges, the conductivity mass is 6.921, 6.920, 6.919 and 6.917. Its largest change, 0.0033 mₑ, is taken as the error from the sampling. BoltzTraP2's four fits and sums, for both carriers, took 22 s on 4 CPUs (AMD EPYC).

Hotter carriers reach further from the edge, where a band is no longer a parabola and other valleys begin:

| Carriers | T (K) | Lightest | Middle | Heaviest | Conductivity mass | Density-of-states mass |
| --- | --- | --- | --- | --- | --- | --- |
| holes | 300 | 5.77 | 15.9 | over 30 | 12.4 | 9.83 |
| holes | 600 | 10.3 | 27.2 | over 30 | 21.9 | 7.98 |
| holes | 900 | 14.8 | over 30 | over 30 | over 30 | 6.82 |
| electrons | 300 | 2.35 | over 30 | over 30 | 6.92 | 5.01 |
| electrons | 600 | 2.54 | over 30 | over 30 | 7.54 | 3.46 |
| electrons | 900 | 2.89 | over 30 | over 30 | 8.58 | 2.76 |

### The undoped crystal

A band holds carriers as N = 2(m kT/2πħ²)^(3/2) levels at its edge would, with m the density-of-states mass above. Heat then excites nᵢ = √(N_c N_v) exp(−E_g/2kT) of each kind. The gap is 1.019 eV, as these bands have it, with no hybrid's correction, which may make nᵢ too high, and is kept at its value for atoms at rest.

| T (K) | N_c (per cm³) | N_v (per cm³) | E_g/2kT | nᵢ (per cm³) | Fermi level above the valence top (eV) |
| --- | --- | --- | --- | --- | --- |
| 300 | 2.81×10²⁰ | 7.74×10²⁰ | 19.70 | 1.29×10¹² | 0.523 |
| 600 | 4.57×10²⁰ | 1.60×10²¹ | 9.85 | 4.50×10¹⁶ | 0.542 |
| 900 | 6.00×10²⁰ | 2.32×10²¹ | 6.57 | 1.66×10¹⁸ | 0.562 |

### Limits

A mass's error bar is its largest change when a tenth of the k-points is left out of the fit. That covers the sampling alone, and not the functional or the model. Any open shell's filling is the one in which the run settled, and wasn't compared with others. No Boltzmann mobility is given. Moments that heat has disordered would scatter the carriers and change their bands, which this calculation leaves out. Whether the crystal can be doped is a question for its defects.
